# Simulated properties of K3TaNbRuO9, polymorph F2

The nominal charges in K3TaNbRuO9 are K +1, Ta +5, Nb +5, Ru +5 and O -2. A structure search gave the polymorphs and their orderings their names. “The learned potential” is the interatomic potential of that search. Our DFT code, like VASP, is a plane-wave DFT code. r²SCAN+EpsX is a hybrid whose share of exact exchange is set by the crystal's calculated ε∞. These logs supplement a report on the compound, whose other calculations supply the inputs that aren't derived here.

F2-68, an ordering of polymorph F2, as relaxed in r²SCAN+rVV10 with no U, in fractional coordinates:
P1; a 6.897, b 9.713, c 11.695, α 82.1, β 78.4, γ 89.3
K 0.910 0.429 0.876
K 0.824 0.888 0.125
K 0.406 0.678 0.372
K 0.329 0.638 0.629
K 0.577 0.761 0.875
K 0.492 0.225 0.123
K 0.071 0.018 0.372
K 0.989 0.964 0.630
K 0.243 0.093 0.876
K 0.159 0.555 0.125
K 0.745 0.353 0.371
K 0.662 0.299 0.629
Ta 0.165 0.295 0.633
Ta 0.075 0.761 0.875
Ta 0.321 0.886 0.124
Ta 0.996 0.224 0.121
Nb 0.568 0.025 0.367
Nb 0.415 0.432 0.877
Nb 0.660 0.556 0.127
Nb 0.738 0.093 0.877
Ru 0.830 0.630 0.632
Ru 0.238 0.354 0.367
Ru 0.494 0.963 0.633
Ru 0.906 0.688 0.369
O 0.159 0.054 0.125
O 0.868 0.658 0.000
O 0.382 0.914 0.505
O 0.018 0.734 0.500
O 0.410 0.183 0.364
O 0.445 0.946 0.253
O 0.281 0.864 0.754
O 0.909 0.929 0.878
O 0.199 0.824 0.001
O 0.788 0.119 0.252
O 0.987 0.471 0.635
O 0.952 0.700 0.751
O 0.826 0.388 0.123
O 0.532 0.992 0.003
O 0.049 0.252 0.495
O 0.684 0.065 0.505
O 0.082 0.514 0.361
O 0.118 0.285 0.245
O 0.947 0.198 0.749
O 0.576 0.262 0.876
O 0.867 0.158 0.001
O 0.453 0.453 0.246
O 0.653 0.803 0.639
O 0.616 0.031 0.756
O 0.493 0.722 0.124
O 0.202 0.324 0.998
O 0.718 0.583 0.501
O 0.353 0.403 0.495
O 0.749 0.844 0.365
O 0.782 0.617 0.249
O 0.618 0.532 0.750
O 0.242 0.594 0.877
O 0.535 0.493 0.999
O 0.118 0.785 0.250
O 0.323 0.133 0.636
O 0.290 0.370 0.747
K has 11 or 12 O at 2.68–3.01 Å; Ta has 6 O at 1.91–2.10 Å; Nb has 6 O at 1.87–2.15 Å; Ru has 6 O at 1.85–2.07 Å.
By those neighbours, the K polyhedra share corners, edges and faces with one another and form a three-dimensional network; the Ta polyhedra share corners with one another and form isolated groups; the Nb polyhedra share corners with one another and form isolated groups; the Ru polyhedra share corners and edges with one another and form isolated groups. All the bonds between cations and anions together form a three-dimensional network.

F2-1, one ordering of polymorph F2, as relaxed in r²SCAN+rVV10 with no U, in fractional coordinates:
P1; a 6.901, b 9.722, c 11.698, α 82.1, β 78.4, γ 89.4
K 0.911 0.429 0.876
K 0.824 0.888 0.125
K 0.406 0.679 0.372
K 0.329 0.638 0.630
K 0.577 0.761 0.875
K 0.492 0.225 0.123
K 0.070 0.018 0.371
K 0.990 0.963 0.630
K 0.244 0.093 0.877
K 0.159 0.555 0.125
K 0.744 0.353 0.371
K 0.664 0.300 0.629
Ta 0.075 0.761 0.875
Ta 0.321 0.886 0.124
Ta 0.738 0.093 0.878
Ta 0.997 0.224 0.122
Nb 0.567 0.026 0.367
Nb 0.416 0.432 0.878
Nb 0.660 0.556 0.128
Nb 0.169 0.292 0.635
Ru 0.831 0.630 0.632
Ru 0.236 0.354 0.368
Ru 0.496 0.962 0.633
Ru 0.905 0.688 0.370
O 0.159 0.054 0.124
O 0.867 0.658 0.000
O 0.383 0.914 0.505
O 0.018 0.734 0.500
O 0.409 0.183 0.364
O 0.443 0.946 0.253
O 0.282 0.864 0.754
O 0.909 0.929 0.878
O 0.199 0.823 0.002
O 0.787 0.118 0.251
O 0.985 0.473 0.635
O 0.953 0.700 0.751
O 0.825 0.388 0.123
O 0.532 0.992 0.003
O 0.049 0.253 0.495
O 0.684 0.064 0.505
O 0.081 0.514 0.361
O 0.115 0.285 0.246
O 0.947 0.198 0.750
O 0.575 0.262 0.876
O 0.867 0.158 0.000
O 0.453 0.453 0.246
O 0.653 0.803 0.639
O 0.618 0.032 0.755
O 0.493 0.722 0.123
O 0.201 0.324 0.997
O 0.718 0.584 0.501
O 0.351 0.402 0.495
O 0.749 0.844 0.365
O 0.781 0.617 0.250
O 0.618 0.532 0.751
O 0.241 0.594 0.876
O 0.535 0.493 0.998
O 0.117 0.785 0.250
O 0.324 0.133 0.636
O 0.290 0.370 0.746
K has 11 or 12 O at 2.67–3.02 Å; Ta has 6 O at 1.96–2.04 Å; Nb has 6 O at 1.87–2.16 Å; Ru has 6 O at 1.85–2.07 Å.
By those neighbours, the K polyhedra share corners, edges and faces with one another and form a three-dimensional network; the Ta polyhedra share corners with one another and form chains; the Nb polyhedra share corners with one another and form isolated groups; the Ru polyhedra share corners and edges with one another and form isolated groups. All the bonds between cations and anions together form a three-dimensional network.

A calculation below may use another cell or other axes, or relax the structure again.

## Magnetism of K3TaNbRuO9, polymorph F2

These runs look for the magnetic ground state. They fix a Hubbard U, try several fillings of the open shells, and go on to compare spin orders where there are any to compare.

Starting structure, polymorph F2 (state F2-1), as r²SCAN+rVV10 relaxed it
atoms  volume (Å³ an atom)
60     12.688

Our DFT code, linear response in r²SCAN+U, polymorph F2, in a first state, with U in = Ru 4.0 eV, cell repeated 1×1×1
Crystal: 60 atoms, lattice volume = 761.276 Å³
Ru (atom 52 and its equivalents): n₀ = 5.9011, χ₀ = -0.4376 eV⁻¹, χ = -0.1740 eV⁻¹, U = 3.463 eV
Ru (atom 53 and its equivalents): n₀ = 5.8942, χ₀ = -0.4319 eV⁻¹, χ = -0.1730 eV⁻¹, U = 3.466 eV
Ru (atom 54 and its equivalents): n₀ = 5.8929, χ₀ = -0.4329 eV⁻¹, χ = -0.1731 eV⁻¹, U = 3.466 eV
Ru (atom 55 and its equivalents): n₀ = 5.8992, χ₀ = -0.4364 eV⁻¹, χ = -0.1737 eV⁻¹, U = 3.465 eV

Our DFT code, linear response in r²SCAN+U, polymorph F2, in the lowest state of the search below, with U in = Ru 3.46 eV, cell repeated 1×1×1
Crystal: 60 atoms, lattice volume = 761.276 Å³
Ru (atom 52 and its equivalents): n₀ = 5.9124, χ₀ = -0.4418 eV⁻¹, χ = -0.1749 eV⁻¹, U = 3.455 eV
Ru (atom 53 and its equivalents): n₀ = 5.9057, χ₀ = -0.4360 eV⁻¹, χ = -0.1738 eV⁻¹, U = 3.463 eV
Ru (atom 54 and its equivalents): n₀ = 5.9044, χ₀ = -0.4369 eV⁻¹, χ = -0.1739 eV⁻¹, U = 3.462 eV
Ru (atom 55 and its equivalents): n₀ = 5.9105, χ₀ = -0.4407 eV⁻¹, χ = -0.1747 eV⁻¹, U = 3.457 eV

U by element, polymorph F2. The U used comes from the state before the last search, as the mean over that element's sites, and the last column is how far it moves when recalculated in that search's lowest state
element  U used (eV)  from             change (eV)
Ru       3.46         linear response  0.0

Occupation-matrix control in r²SCAN+U, polymorph F2, Ru with 3 electrons: 12 of 12 starts converged, and the lowest 12 end within 1 meV an ion of each other
above lowest (eV an ion)  gap (eV)  moments (μB)
0.0000                    1.09      O |m| 0.00 to 0.33 Ru |m| 1.48 to 1.53

Our DFT code, U-ramping in r²SCAN+U, polymorph F2 (some columns)
ramp step   1: up U = 0.0000 eV  F+E_penalty+E_count = -120620.33662067 eV  (n_scf = 24, accepted)
ramp step   2: up U = 0.2500 eV  F+E_penalty+E_count = -120619.45643670 eV  (n_scf = 11, accepted)
ramp step   3: up U = 0.5000 eV  F+E_penalty+E_count = -120618.57759723 eV  (n_scf = 11, accepted)
ramp step   4: up U = 1.0000 eV  F+E_penalty+E_count = -120616.82396005 eV  (n_scf = 12, accepted)
ramp step   5: up U = 1.5000 eV  F+E_penalty+E_count = -120615.07577530 eV  (n_scf = 12, accepted)
ramp step   6: up U = 2.2500 eV  F+E_penalty+E_count = -120612.46406796 eV  (n_scf = 13, accepted)
ramp step   7: up U = 3.0000 eV  F+E_penalty+E_count = -120609.86585163 eV  (n_scf = 13, accepted)
ramp step   8: up U = 3.4600 eV  F+E_penalty+E_count = -120608.27952136 eV  (n_scf = 12, accepted)

The routes to the ground state at that U, polymorph F2. Each is named for its start, which the run is free to leave. The fillings tried have the nominal charge's count of electrons, or one within an electron of it. Where none of them beat the state that the search began with, an element's lowest filling is that state's
route                          E (eV)         gap (eV)  moments (μB)
lowest of all                  -120608.59513  1.851     O |m| 0.00 to 0.25 Ru +1.45,-1.50,-1.50,+1.46
each element's lowest filling  -120608.27951  1.094     O |m| 0.00 to 0.32 Ru +1.48,+1.53,+1.53,+1.49
Our code's search              -120608.59513  1.851     O |m| 0.00 to 0.25 Ru +1.45,-1.50,-1.50,+1.46
U-ramping                      -120608.27952  1.092     O |m| 0.00 to 0.32 Ru +1.48,+1.53,+1.53,+1.49

The state that goes on, after relaxation of the cell and atoms in r²SCAN+U+D4, polymorph F2
state      atoms  volume (Å³ an atom)  space group  E (eV)         gap (eV)  moments (μB)
filling 1  60     12.746               P1           -120612.35102  1.038     O |m| 0.00 to 0.32 Ru +1.48,+1.54,+1.54,+1.48

The primitive cell to which the supercells and wavevectors below refer, and its spins, polymorph F2
a =   6.9125  -0.0127  -0.0057  (Å; length 6.913)
b =   0.1303   9.7343   0.0076  (Å; length 9.735)
c =   2.3832   1.5690  11.3648  (Å; length 11.717)
element  fractional position   moment (μB)
Ru       0.8307 0.6303 0.6315  +1.48
Ru       0.2362 0.3544 0.3679  +1.54
Ru       0.4971 0.9619 0.6326  +1.54
Ru       0.9062 0.6876 0.3698  +1.48

Collinear spin orders in r²SCAN+U, polymorph F2: the lowest 14 of 30, each against parallel spins in its own supercell (rows of the matrix on the primitive cell)
supercell    spins     above parallel (meV a primitive cell)  gap (eV)
100/020/001  udduduud  -332.705                               1.86
100/011/002  udduduud  -329.853                               1.86
101/010/002  uududdud  -316.077                               1.85
100/010/001  uddu      -314.079                               1.83
200/010/001  uududdud  -310.321                               1.75
110/020/001  uududdud  -292.268                               1.75
100/010/001  uudd      -283.981                               1.78
110/020/001  udddduuu  -269.620                               1.71
100/011/002  uudddduu  -267.509                               1.64
100/020/001  uudddduu  -265.021                               1.65
101/011/002  udddduuu  -263.971                               1.60
200/010/001  udddduuu  -248.978                               1.65
101/010/002  udddduuu  -242.936                               1.55
101/010/002  uudddduu  -210.507                               1.61

The order that is called the lowest from here on, polymorph F2
udduduud in 100/020/001

Heisenberg fit, E = −Σ J s·s′ over pairs of unit spins within 9.5 Å, polymorph F2: 30 orders, rms energy 212.247 meV, rms miss of an order that is left out 3.555 meV
pair   distance (Å)  pairs a cell  J (meV)         error (meV)
Ru–Ru  2.98–2.98     1             -14.163         0.654
Ru–Ru  3.94–3.95     2             -53.531         0.312
Ru–Ru  4.81–4.82     2             -18.989         0.314
Ru–Ru  5.13–5.13     1             -10.828         0.597
Ru–Ru  5.66–5.69     2             -4.913          0.308
Ru–Ru  6.40–6.43     3             0.016           0.257
Ru–Ru  6.90–6.93     6             -0.050          0.125
Ru–Ru  7.44–7.44     2             -0.035          0.333
Ru–Ru  7.61–7.64     3             -0.102          0.279
Ru–Ru  7.93–7.93     2             -0.501          0.271
Ru–Ru  8.28–8.28     1             not determined
Ru–Ru  8.63–8.64     2             not determined
Ru–Ru  8.84–8.87     3             not determined

Our DFT code, HSE06, polymorph F2, the lowest order, run in supercell 100/020/001
Crystal: 120 atoms, lattice volume = 1529.568 Å³
Magnetization: 0.0000 μB (492.0000 up, 492.0000 down)
Absolute magnetization: 23.6704 μB (∫|ρ↑−ρ↓|, with the PAW one-centre terms)
E sigma→0 (E₀):  -240782.850345 eV

Our DFT code, HSE06, polymorph F2, a rival (uddu in 100/010/001), run in supercell 100/020/001
Crystal: 120 atoms, lattice volume = 1529.568 Å³
Magnetization: 0.0000 μB (492.0000 up, 492.0000 down)
Absolute magnetization: 23.7122 μB (∫|ρ↑−ρ↓|, with the PAW one-centre terms)
E sigma→0 (E₀):  -240782.818457 eV

That rival above the lowest order, polymorph F2. It is the closest among the orders that fit one supercell with the lowest, kept their moments before the hybrid and differ from it in the fitted pairs' alignments. The hybrid's difference is rounded to a hundredth of a meV
functional  meV a primitive cell
r²SCAN+U    18.626
HSE06       15.940
other orders that lie below that rival in r²SCAN+U and weren't run in HSE06: 2, the nearest within 2.852 meV of the lowest

Classical Monte Carlo on the fitted couplings, without anisotropy, polymorph F2. Those that aren't determined keep the damped fit's own values. The order parameter m is the root of the spins' share in their strongest wavevector, and the other columns are the largest cell's. χ is from the net moment's mean square with nothing subtracted, so in a cell with a net moment it grows with the cell
T (K)  m, 384 spins  m, 1440 spins  m, 4480 spins  C (k_B a spin)  χ (μB/T a spin)  net moment / saturation  wavevector
19.5   0.850         0.856          0.867          0.97            0.000516         0.002                    0 0.5 0
24.1   0.811         0.819          0.823          1.05            0.000549         0.002                    0 0.5 0
31.9   0.777         0.763          0.755          1.04            0.000592         0.003                    0 0.5 0
42.4   0.630         0.566          0.675          1.09            0.000514         0.003                    0 0.5 0
52.4   0.535         0.535          0.560          1.24            0.000597         0.003                    0 0.5 0
69.5   0.465         0.327          0.216          1.32            0.00061          0.004                    0 0.5 0.125
86     0.342         0.204          0.131          1.10            0.000554         0.004                    0 0.5 0.125
114    0.257         0.150          0.096          0.90            0.000622         0.005                    0 0.5 0.125
150    0.227         0.131          0.081          0.78            0.000641         0.006                    0 0.4 0.125

Peaks in that Monte Carlo, polymorph F2
spins  peak of m's variance (K)  maximum of smoothed C (K)  its height (k_B a spin)
384    41.99                     60.4                       1.20
1440   47.15                     64.8                       1.23
4480   62.61                     64.8                       1.32
peak of m's variance for 8 sets of couplings drawn from the fit's errors, each cooled through half as many temperatures, 384 spins (K): 55.52, 31.41, 48.63, 48.75, 41.68, 56.23, 40.58, 23.69
their standard deviation (K): 11.41
m at the lowest temperature (2 K), from the smallest cell to the largest: 0.985, 0.985, 0.986
the largest cell's strongest wavevector at the 36 temperatures below the peak: 0 0.5 0 at 36
its highest m there: 0.986

The lowest order after its own relaxation in r²SCAN+U+D4, polymorph F2. A supercell has its own k-mesh, so this energy doesn't compare with the primitive cell's
state         atoms  volume (Å³ an atom)  space group  E (eV)         gap (eV)  moments (μB)
lowest order  120    12.716               P1           -241225.44838  1.836     O |m| 0.00 to 0.25 Ru +1.46,-1.50,-1.50,+1.47,-1.46,+1.50,+1.50,-1.47



Our DFT code, the lowest of the runs with spin–orbit coupling, polymorph F2. Fully relativistic potentials give this energy a zero of its own.
r²SCAN+U gives a shell that isn't half full too little orbital moment, in an f shell by several times, so its orbital and total moments here are unreliable
Magnetization: |M| = 0.0000 μB,  M = (+0.0000, +0.0000, +0.0000) μB
E sigma→0 (E₀):  -240917.101982 eV
--- Hubbard shell moments (per corrected site; Tr N in electrons; μ in μ_B) ---
  shell 0 (Ru): Tr N=5.9279  μ_S=(-0.7769, +1.7237, +0.4161)  μ_L=(+0.0039, -0.0085, -0.0020)  μ=(-0.7730, +1.7152, +0.4141)
  shell 1 (Ru): Tr N=5.9122  μ_S=(+0.7904, -1.7543, -0.4267)  μ_L=(-0.0033, +0.0082, +0.0021)  μ=(+0.7872, -1.7461, -0.4246)
  shell 2 (Ru): Tr N=5.9104  μ_S=(+0.7905, -1.7544, -0.4266)  μ_L=(-0.0039, +0.0102, +0.0024)  μ=(+0.7866, -1.7442, -0.4242)
  shell 3 (Ru): Tr N=5.9266  μ_S=(-0.7778, +1.7257, +0.4165)  μ_L=(+0.0033, -0.0088, -0.0024)  μ=(-0.7746, +1.7169, +0.4141)
  shell 4 (Ru): Tr N=5.9279  μ_S=(+0.7769, -1.7237, -0.4161)  μ_L=(-0.0039, +0.0085, +0.0020)  μ=(+0.7730, -1.7152, -0.4141)
  (the other shells' lines are left out)

Our DFT code, high-frequency dielectric tensor by linear response in HSE06, polymorph F2, and the hybrid's share of exact exchange
  5.009   -0.410   -0.041
 -0.410    5.368   -0.096
 -0.041   -0.096    5.302
3 / trace = 3 / 15.679 = 0.191
Our DFT code warned that the k-mesh looks too coarse for this response.

On the structure relaxed in r2SCAN+EpsX+D4, polymorph F2 (120 atoms, P1, 12.515 Å³ an atom). The gaps are between the points of a coarse k-mesh, and so are upper limits
method and order                E (eV)         gap (eV)  net moment (μB)  moments (μB)
r2SCAN+EpsX+D4, lowest order    -241182.01929  3.031     0.0              O |m| 0.00 to 0.32 Ru +1.42,-1.47,-1.47,+1.43,-1.42,+1.47,+1.47,-1.43
r2SCAN+EpsX+D4, parallel spins  -241181.26948  2.271     24.0             O |m| 0.00 to 0.35 Ru +1.45,+1.50,+1.50,+1.46,+1.45,+1.50,+1.50,+1.46
HSE06+D4, lowest order          -240801.58673  2.353     0.0              O |m| 0.00 to 0.32 Ru +1.38,-1.43,-1.43,+1.39,-1.38,+1.43,+1.43,-1.39

The lowest order's own cell after that relaxation, and its moments over 0.3 μB, polymorph F2
a =  -6.8736   0.0073   0.0060  (Å; length 6.874)
b =  -2.3703  -1.5540 -11.2886  (Å; length 11.639)
c =  -0.2740 -19.3513  -0.0026  (Å; length 19.353)
element  fractional position   moment (μB)
O        0.0183 0.3652 0.2613  +0.32
O        0.2461 0.6348 0.0800  +0.32
Ru       0.1707 0.3686 0.1840  +1.42
Ru       0.7662 0.6324 0.3213  -1.47
Ru       0.5011 0.3670 0.0207  -1.47
Ru       0.0922 0.6302 0.1569  +1.43
O        0.0183 0.3652 0.7613  -0.32
O        0.2461 0.6348 0.5800  -0.32
Ru       0.1707 0.3686 0.6840  -1.42
Ru       0.7662 0.6324 0.8213  +1.47
Ru       0.5011 0.3670 0.5207  +1.47
Ru       0.0922 0.6302 0.6569  -1.43

### Limits

An order is the lowest only among the collinear ones that were tried, and on the one state of the open shells that they started from. Any temperature is for classical spins with fitted couplings. For an open f shell that isn't half filled, those leave out the shell's large anisotropy, and the temperature is no prediction.

## Thermal expansion and heat capacity of polymorph F2

The phonons here are calculated in the learned interatomic potential that was used for the structure search.

A harmonic crystal doesn't expand. A real one does because its frequencies change with strain, so that straining it can lower the phonons' free energy at the cost of some elastic energy. Two routes are taken. The first expands to first order about the static structure, which gives every direction. The second finds the least of the free energy over several volumes, which also gives the bulk modulus against temperature, but it keeps the static shape of the cell at each volume. Neither includes the change of frequency that the phonons' own amplitudes bring.

Polymorph F2 is an ensemble of orderings. The values are for ordering F2-68 (P1, 60 atoms) and ordering F2-1 (P1, 60 atoms), which stand for 46% and 45% of its weight at 300 K, each for itself and for any uncalculated orderings that are assigned to it. Its values are their averages with those weights, scaled to add up to one, at every temperature, and a spread is their weighted standard deviation. Each is a periodic ordering, so disorder within a crystal isn't included.

### Ordering F2-68

The ordering (P1, 60 atoms) was taken from DFT and relaxed again in the learned potential, since phonons need a structure at rest in the forces that are used. Its volume went from 12.670 to 12.624 Å³ per atom, a change of −0.4%, and the furthest that an atom moved within the cell was 0.071 Å. The conventional cell is then a = 6.888, b = 9.687 and c = 11.699 Å, with α = 82.2°, β = 78.3° and γ = 89.1°.

The force constants come from moving each of the 60 atoms of the primitive cell by ±0.02 Å along three axes, in a supercell of 3420 atoms whose shortest repeat is 35.9 Å. On a mesh of 8×6×6 wave vectors, which avoids Γ, the frequencies reach 28.02 THz and average 9.90 THz. The lowest is 0.44 THz, so none is imaginary.

The mesh's modes are spread as follows, per atom of the crystal. Each mode is divided among the elements by their shares of its kinetic energy.

| Frequency (THz) | All | O | K | Nb | Ta | Ru |
| --- | --- | --- | --- | --- | --- | --- |
| 0.00 to 0.93 | 0.0021 | 0.0004 | 0.0004 | 0.0003 | 0.0006 | 0.0003 |
| 0.93 to 1.87 | 0.0244 | 0.0029 | 0.0033 | 0.0051 | 0.0094 | 0.0038 |
| 1.87 to 2.80 | 0.0914 | 0.0091 | 0.0098 | 0.0166 | 0.0408 | 0.0151 |
| 2.80 to 3.74 | 0.1079 | 0.0147 | 0.0300 | 0.0152 | 0.0331 | 0.0149 |
| 3.74 to 4.67 | 0.2522 | 0.0362 | 0.1535 | 0.0166 | 0.0273 | 0.0185 |
| 4.67 to 5.60 | 0.3514 | 0.0652 | 0.2292 | 0.0166 | 0.0198 | 0.0206 |
| 5.60 to 6.54 | 0.2763 | 0.1036 | 0.1232 | 0.0140 | 0.0169 | 0.0185 |
| 6.54 to 7.47 | 0.2178 | 0.1280 | 0.0345 | 0.0204 | 0.0163 | 0.0187 |
| 7.47 to 8.41 | 0.1850 | 0.1248 | 0.0087 | 0.0235 | 0.0111 | 0.0169 |
| 8.41 to 9.34 | 0.1642 | 0.1204 | 0.0032 | 0.0203 | 0.0073 | 0.0130 |
| 9.34 to 10.27 | 0.1701 | 0.1268 | 0.0020 | 0.0184 | 0.0059 | 0.0171 |
| 10.27 to 11.21 | 0.1345 | 0.1174 | 0.0007 | 0.0074 | 0.0023 | 0.0067 |
| 11.21 to 12.14 | 0.1322 | 0.1192 | 0.0004 | 0.0051 | 0.0017 | 0.0058 |
| 12.14 to 13.08 | 0.1331 | 0.1222 | 0.0004 | 0.0047 | 0.0020 | 0.0039 |
| 13.08 to 14.01 | 0.0950 | 0.0833 | 0.0003 | 0.0058 | 0.0017 | 0.0038 |
| 14.01 to 14.94 | 0.0634 | 0.0589 | 0.0001 | 0.0009 | 0.0004 | 0.0030 |
| 14.94 to 15.88 | 0.0888 | 0.0821 | 0.0001 | 0.0009 | 0.0004 | 0.0053 |
| 15.88 to 16.81 | 0.1219 | 0.1152 | 0.0001 | 0.0016 | 0.0006 | 0.0044 |
| 16.81 to 17.75 | 0.1117 | 0.1052 | 0.0001 | 0.0024 | 0.0009 | 0.0032 |
| 17.75 to 18.68 | 0.0766 | 0.0716 | 0.0000 | 0.0016 | 0.0005 | 0.0029 |
| 18.68 to 19.61 | 0.0097 | 0.0090 | 0.0000 | 0.0002 | 0.0000 | 0.0005 |
| 19.61 to 20.55 | 0.0236 | 0.0224 | 0.0000 | 0.0002 | 0.0001 | 0.0009 |
| 20.55 to 21.48 | 0.0333 | 0.0318 | 0.0000 | 0.0004 | 0.0001 | 0.0010 |
| 24.28 to 25.22 | 0.0333 | 0.0321 | 0.0000 | 0.0005 | 0.0002 | 0.0006 |
| 25.22 to 26.15 | 0.0279 | 0.0269 | 0.0001 | 0.0005 | 0.0002 | 0.0002 |
| 26.15 to 27.08 | 0.0360 | 0.0350 | 0.0000 | 0.0005 | 0.0003 | 0.0002 |
| 27.08 to 28.02 | 0.0361 | 0.0355 | 0.0000 | 0.0003 | 0.0001 | 0.0001 |

#### Heat capacity and entropy

With x = hν/kT, a mode adds k·x²eˣ/(eˣ − 1)² to the heat capacity, k[x/(eˣ − 1) − ln(1 − e⁻ˣ)] to the entropy, and hν/2 + kT ln(1 − e⁻ˣ) to the free energy. These are averaged over the mesh, and given per atom. The mean square frequency is 131.88 THz², which corresponds to a Debye temperature of (h/k)·√(5⟨ν²⟩/3) = 712 K.

| T (K) | Free energy (meV) | Energy (meV) | Entropy (k) | Cv (k) | Cv (J/(g K)) |
| --- | --- | --- | --- | --- | --- |
| 0 | 61.41 | 61.41 | 0.0000 | 0.0000 | 0.0000 |
| 30 | 61.40 | 61.47 | 0.0282 | 0.0875 | 0.0172 |
| 40 | 61.36 | 61.59 | 0.0665 | 0.1899 | 0.0372 |
| 50 | 61.28 | 61.81 | 0.1226 | 0.3214 | 0.0630 |
| 75 | 60.81 | 62.89 | 0.3222 | 0.6898 | 0.1352 |
| 100 | 59.86 | 64.76 | 0.5689 | 1.0348 | 0.2029 |
| 125 | 58.35 | 67.32 | 0.8325 | 1.3305 | 0.2608 |
| 150 | 56.27 | 70.46 | 1.0977 | 1.5777 | 0.3093 |
| 200 | 50.43 | 78.11 | 1.6062 | 1.9522 | 0.3827 |
| 250 | 42.49 | 87.11 | 2.0713 | 2.2096 | 0.4331 |
| 300 | 32.65 | 97.04 | 2.4909 | 2.3892 | 0.4684 |
| 350 | 21.08 | 107.63 | 2.8694 | 2.5175 | 0.4935 |
| 400 | 7.97 | 118.69 | 3.2120 | 2.6111 | 0.5119 |
| 450 | −6.55 | 130.09 | 3.5238 | 2.6810 | 0.5256 |
| 500 | −22.36 | 141.77 | 3.8091 | 2.7343 | 0.5360 |
| 600 | −57.42 | 165.67 | 4.3147 | 2.8083 | 0.5505 |
| 700 | −96.52 | 190.09 | 4.7514 | 2.8557 | 0.5598 |
| 800 | −139.15 | 214.85 | 5.1350 | 2.8877 | 0.5661 |
| 900 | −184.90 | 239.83 | 5.4765 | 2.9103 | 0.5705 |
| 1000 | −233.44 | 264.99 | 5.7840 | 2.9267 | 0.5737 |

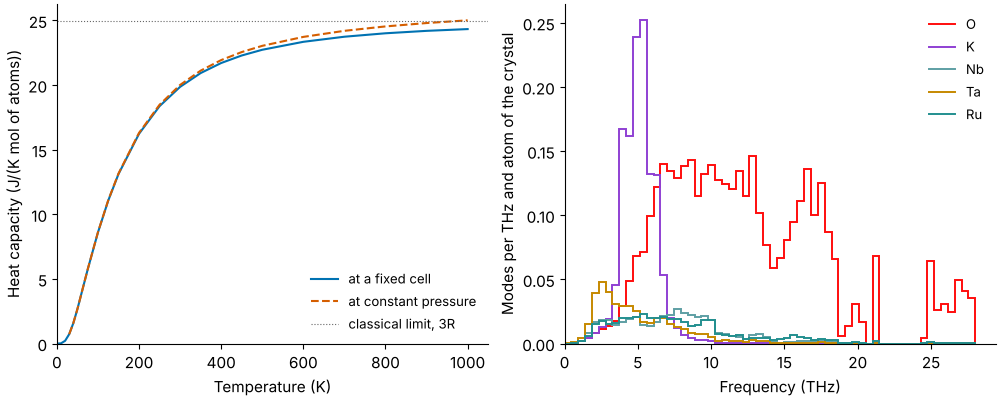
The lattice's heat capacity in ordering F2-68 (left), and the density of the phonons from which it comes, divided among the elements by their shares of each mode's kinetic energy (right).

#### Stiffness

The cell was strained by ±0.6% in each of the six Voigt directions, with shears as engineering strains, and its atoms were relaxed each time. x, y and z are the Cartesian axes in which the conventional cell's unit vectors are a = (1.000, 0.002, 0.001), b = (0.014, 1.000, −0.001), c = (0.201, 0.134, 0.970). Stresses are in GPa, and positive in tension.

| Strain | xx | yy | zz | yz | xz | xy | Energy (meV/atom) | Largest shift (Å) |
| --- | --- | --- | --- | --- | --- | --- | --- | --- |
| +xx | 1.437 | 0.475 | 0.401 | 0.017 | −0.040 | −0.075 | 0.344 | 0.014 |
| −xx | −1.510 | −0.511 | −0.452 | −0.015 | 0.040 | 0.070 | 0.356 | 0.013 |
| +yy | 0.459 | 1.553 | 0.417 | 0.063 | −0.007 | −0.112 | 0.375 | 0.021 |
| −yy | −0.516 | −1.692 | −0.430 | −0.059 | 0.007 | 0.176 | 0.397 | 0.014 |
| +zz | 0.315 | 0.384 | 1.405 | 0.019 | 0.002 | −0.101 | 0.366 | 0.033 |
| −zz | −0.466 | −0.440 | −1.777 | 0.004 | −0.009 | −0.028 | 0.414 | 0.013 |
| +yz | 0.014 | 0.052 | −0.005 | 0.385 | −0.087 | −0.012 | 0.093 | 0.018 |
| −yz | −0.017 | −0.066 | −0.002 | −0.390 | 0.084 | 0.007 | 0.093 | 0.017 |
| +xz | −0.048 | −0.007 | 0.000 | −0.087 | 0.329 | 0.021 | 0.079 | 0.018 |
| −xz | 0.031 | 0.006 | −0.012 | 0.085 | −0.325 | −0.023 | 0.078 | 0.019 |
| +xy | −0.089 | −0.177 | −0.018 | −0.008 | 0.022 | 0.629 | 0.150 | 0.009 |
| −xy | 0.050 | 0.120 | −0.011 | 0.012 | −0.024 | −0.609 | 0.147 | 0.016 |

Each column of the stiffness is the difference between two such stresses over 0.012. So C₁₁ = (1.437 − (−1.510))/0.012 = 245.6 GPa. Making the matrix symmetric and giving it the relaxed structure's symmetry changes no entry by more than 3.0 GPa.

| C (GPa) | xx | yy | zz | yz | xz | xy |
| --- | --- | --- | --- | --- | --- | --- |
| xx | 245.6 | 81.7 | 68.1 | 2.6 | −6.6 | −11.8 |
| yy | 81.7 | 270.4 | 69.6 | 9.9 | −1.1 | −24.4 |
| zz | 68.1 | 69.6 | 265.2 | 0.5 | 1.0 | −3.3 |
| yz | 2.6 | 9.9 | 0.5 | 64.6 | −14.3 | −1.6 |
| xz | −6.6 | −1.1 | 1.0 | −14.3 | 54.5 | 3.8 |
| xy | −11.8 | −24.4 | −3.3 | −1.6 | 3.8 | 103.1 |

Its least eigenvalue is 44.0 GPa, so it resists every strain. Its inverse is the compliance S, and one over the sum of S's upper left nine entries is the static bulk modulus under even pressure, 133.5 GPa.

#### Grüneisen parameters

The force constants were calculated again in each of the twelve strained cells. A mode with eigenvector e and angular frequency ω then has γᵢ = −⟨e|∂D/∂εᵢ|e⟩/(2ω²) = −∂ln ω/∂εᵢ, where D is the dynamical matrix, and its volume parameter is the mean of γ along x, y and z. The optical modes at Γ are these. Modes within 0.005 THz share their mean. No separate long-range electric term is added to the phonons, so the splitting of longitudinal from transverse optical modes is missing at Γ and rough near it.

| Mode | THz | Mostly | γ xx | γ yy | γ zz | γ volume |
| --- | --- | --- | --- | --- | --- | --- |
| 4 | 1.50 | Ta 45% | 20.22 | 24.99 | −14.37 | 10.28 |
| 5 | 2.00 | Ta 49% | −2.03 | −2.00 | −9.34 | −4.46 |
| 6 | 2.16 | Ta 64% | 5.72 | 14.55 | −4.67 | 5.20 |
| 7 | 2.42 | K 32% | 3.87 | 2.22 | 4.07 | 3.39 |
| 8 | 2.60 | Ta 63% | 0.33 | −1.65 | −1.61 | −0.98 |
| 9 | 2.83 | Ta 37% | 0.78 | −0.25 | 0.51 | 0.35 |
| 10 | 2.97 | Ta 34% | 0.32 | 1.64 | −2.16 | −0.07 |
| 11 | 3.20 | Ta 55% | −1.11 | −1.45 | −3.31 | −1.96 |
| 12 | 3.46 | K 36% | 2.77 | 2.84 | 2.29 | 2.64 |
| 13 | 3.57 | K 34% | 4.69 | 3.44 | 4.88 | 4.33 |
| 14 | 3.70 | K 45% | 2.80 | 1.57 | 2.80 | 2.39 |
| 15 | 3.72 | K 62% | 4.31 | 2.03 | 0.76 | 2.37 |
| 16 | 3.77 | K 54% | 1.93 | 1.04 | 1.87 | 1.61 |
| 17 | 3.83 | K 65% | 2.63 | 0.76 | 1.50 | 1.63 |
| 18 | 3.99 | K 70% | 1.74 | 1.45 | 2.74 | 1.98 |
| 19 | 4.01 | K 74% | 1.33 | 1.81 | 2.72 | 1.95 |
| 20 | 4.04 | K 74% | 1.31 | 1.70 | 2.68 | 1.90 |
| 21 | 4.08 | K 70% | 2.46 | 1.51 | 2.19 | 2.06 |
| 22 | 4.19 | K 76% | 1.62 | 2.42 | 2.79 | 2.28 |
| 23 | 4.30 | K 58% | 1.37 | 2.37 | 2.50 | 2.08 |
| 24 | 4.42 | K 58% | 2.67 | 1.15 | 2.24 | 2.02 |
| 25 | 4.44 | K 55% | 2.51 | 1.62 | 1.48 | 1.87 |
| 26 | 4.50 | K 43% | 1.08 | 1.67 | −0.18 | 0.86 |
| 27 | 4.53 | K 68% | 2.77 | 1.36 | 1.72 | 1.95 |
| 28 | 4.60 | K 67% | 1.36 | 2.03 | 0.11 | 1.16 |
| 29 | 4.63 | K 47% | 0.93 | 0.61 | −0.99 | 0.18 |
| 30 | 4.65 | K 75% | 2.28 | 1.98 | 0.96 | 1.74 |
| 31 | 4.70 | K 52% | 1.79 | 1.32 | 0.37 | 1.16 |
| 32 | 4.76 | K 64% | 1.82 | 1.80 | 0.94 | 1.52 |
| 33 | 4.87 | K 69% | 2.16 | 0.79 | 0.53 | 1.16 |
| 34 | 4.91 | K 64% | 1.23 | 0.94 | 0.54 | 0.90 |
| 35 | 4.96 | K 67% | 1.28 | 1.43 | 0.52 | 1.08 |
| 36 | 4.97 | K 66% | 2.07 | 1.46 | 0.88 | 1.47 |
| 37 | 5.01 | K 66% | 1.14 | 2.10 | −0.05 | 1.06 |
| 38 | 5.05 | K 73% | 1.56 | 1.23 | 1.66 | 1.49 |
| 39 | 5.10 | K 61% | 2.31 | 2.33 | 1.34 | 1.99 |
| 40 | 5.12 | K 73% | 1.84 | 1.67 | 0.64 | 1.38 |
| 41 | 5.16 | K 82% | 2.22 | 1.98 | 0.50 | 1.57 |
| 42 | 5.23 | K 71% | 1.57 | 1.74 | 0.55 | 1.29 |
| 43 | 5.27 | K 70% | 1.84 | 1.42 | 0.44 | 1.23 |
| 44 | 5.31 | K 72% | 1.11 | 2.00 | 1.02 | 1.38 |
| 45 | 5.40 | K 59% | 0.52 | 1.34 | −0.67 | 0.40 |
| 46 | 5.47 | K 48% | 1.40 | 1.95 | 1.01 | 1.45 |
| 47 | 5.51 | K 48% | 0.61 | 0.22 | 1.22 | 0.68 |
| 48 | 5.54 | K 56% | 0.70 | 0.63 | 1.22 | 0.85 |
| 49 | 5.61 | K 44% | 0.75 | 0.89 | 0.49 | 0.71 |
| 50 | 5.64 | K 53% | 1.33 | 1.64 | 1.09 | 1.35 |
| 51 | 5.69 | K 42% | 0.80 | 1.20 | 0.39 | 0.79 |
| 52 | 5.71 | K 48% | 0.74 | 1.00 | 0.93 | 0.89 |
| 53 | 5.74 | K 53% | 1.90 | 1.59 | 0.25 | 1.25 |
| 54 | 5.83 | K 51% | 1.04 | 1.15 | 1.18 | 1.12 |
| 55 | 5.88 | O 42% | 0.92 | −0.04 | 2.57 | 1.15 |
| 56 | 5.91 | O 59% | 0.61 | 0.71 | −0.24 | 0.36 |
| 57 | 5.98 | O 57% | 0.30 | 0.62 | 1.18 | 0.70 |
| 58 | 6.02 | O 46% | 1.03 | 1.18 | 1.40 | 1.20 |
| 59 | 6.04 | K 46% | 0.38 | 0.20 | 1.82 | 0.80 |
| 60 | 6.08 | K 46% | 1.17 | 0.91 | 1.93 | 1.34 |
| 61 | 6.10 | K 50% | 1.04 | 0.87 | 2.15 | 1.35 |
| 62 | 6.22 | K 64% | 0.83 | 1.34 | 3.11 | 1.76 |
| 63 | 6.24 | K 55% | 0.80 | 0.09 | 2.66 | 1.18 |
| 64 | 6.25 | O 47% | 0.33 | 0.37 | 2.31 | 1.00 |
| 65 | 6.36 | K 45% | 0.97 | 1.49 | 1.45 | 1.30 |
| 66 | 6.48 | O 41% | 1.35 | 1.16 | 0.70 | 1.07 |
| 67 | 6.53 | O 52% | 1.03 | 1.28 | 1.35 | 1.22 |
| 68 | 6.53 | O 44% | 1.18 | 1.33 | 0.95 | 1.15 |
| 69 | 6.59 | O 65% | 0.77 | 1.06 | 0.37 | 0.73 |
| 70 | 6.66 | O 55% | 1.07 | 1.78 | 0.47 | 1.11 |
| 71 | 6.73 | O 58% | 0.93 | 0.85 | 0.89 | 0.89 |
| 72 | 6.76 | O 57% | 1.50 | 0.92 | 0.93 | 1.12 |
| 73 | 6.82 | O 54% | 1.40 | 1.05 | 1.09 | 1.18 |
| 74 | 6.88 | O 72% | 0.20 | 0.96 | −0.47 | 0.23 |
| 75 | 7.02 | O 52% | 0.77 | 0.94 | 1.04 | 0.92 |
| 76 | 7.16 | O 47% | 0.82 | 0.62 | −0.28 | 0.39 |
| 77 | 7.29 | O 70% | 0.66 | 0.78 | 0.03 | 0.49 |
| 78 | 7.45 | O 49% | 0.88 | 0.38 | −0.20 | 0.35 |
| 79 | 7.54 | O 59% | 1.58 | 0.72 | 1.33 | 1.21 |
| 80 | 7.62 | O 49% | 1.33 | 0.64 | 1.10 | 1.02 |
| 81 | 7.69 | O 66% | 0.32 | 0.37 | 0.07 | 0.26 |
| 82 | 7.73 | O 61% | 0.28 | 0.29 | −0.08 | 0.16 |
| 83 | 7.88 | O 71% | 0.77 | 0.27 | −0.11 | 0.31 |
| 84 | 7.91 | O 52% | 1.15 | 0.57 | 0.54 | 0.75 |
| 85 | 7.96 | O 67% | −0.28 | −0.43 | 0.16 | −0.18 |
| 86 | 8.00 | O 59% | 0.83 | 0.56 | 1.08 | 0.83 |
| 87 | 8.08 | O 74% | −0.18 | −0.16 | −0.82 | −0.39 |
| 88 | 8.27 | O 71% | 1.09 | 1.26 | 0.79 | 1.05 |
| 89 | 8.37 | O 59% | 0.83 | 0.71 | 1.03 | 0.86 |
| 90 | 8.42 | O 75% | 0.62 | 0.72 | 0.68 | 0.67 |
| 91 | 8.44 | O 72% | 0.63 | 1.23 | −1.00 | 0.29 |
| 92 | 8.57 | O 73% | 0.91 | 0.74 | 0.88 | 0.85 |
| 93 | 8.60 | O 66% | 0.69 | 0.65 | 0.29 | 0.55 |
| 94 | 8.78 | O 69% | 0.13 | 0.39 | −1.04 | −0.17 |
| 95 | 8.79 | O 85% | 0.37 | −0.29 | 0.50 | 0.19 |
| 96 | 8.89 | O 76% | 0.50 | 0.23 | 0.44 | 0.39 |
| 97 | 8.99 | O 81% | 0.86 | 0.47 | 0.80 | 0.71 |
| 98 | 9.06 | O 84% | 0.00 | 0.61 | −0.22 | 0.13 |
| 99 | 9.08 | O 73% | 0.49 | 0.73 | 0.01 | 0.41 |
| 100 | 9.13 | O 86% | 0.27 | 0.64 | −0.26 | 0.22 |
| 101 | 9.33 | O 53% | 0.79 | 0.58 | 0.36 | 0.58 |
| 102 | 9.40 | O 71% | 1.00 | 1.11 | 0.76 | 0.96 |
| 103 | 9.57 | O 65% | 0.90 | 0.47 | 1.31 | 0.89 |
| 104 | 9.58 | O 60% | 1.01 | 0.91 | 0.70 | 0.87 |
| 105 | 9.74 | O 75% | 0.50 | 0.61 | 0.85 | 0.65 |
| 106 | 9.85 | O 87% | 0.63 | 0.73 | 0.82 | 0.72 |
| 107 | 9.94 | O 84% | 0.52 | 0.39 | −0.20 | 0.24 |
| 108 | 9.99 | O 92% | 0.49 | 0.68 | 0.42 | 0.53 |
| 109 | 10.04 | O 65% | 0.37 | 0.37 | 0.16 | 0.30 |
| 110 | 10.12 | O 85% | 0.26 | 0.05 | 0.37 | 0.23 |
| 111 | 10.20 | O 90% | 0.26 | 0.02 | 0.46 | 0.25 |
| 112 | 10.26 | O 88% | 0.29 | 0.11 | 0.16 | 0.19 |
| 113 | 10.35 | O 80% | 0.32 | 0.13 | 0.45 | 0.30 |
| 114 | 10.50 | O 78% | 0.99 | 1.05 | 0.84 | 0.96 |
| 115 | 10.63 | O 83% | 0.58 | 0.95 | 0.20 | 0.58 |
| 116 | 10.90 | O 82% | 0.69 | 0.86 | 0.20 | 0.58 |
| 117 | 10.98 | O 83% | 0.52 | 0.58 | 0.70 | 0.60 |
| 118 | 11.06 | O 85% | 0.83 | 0.79 | 0.91 | 0.84 |
| 119 | 11.14 | O 84% | 0.74 | 0.96 | 0.41 | 0.70 |
| 120 | 11.25 | O 84% | 0.55 | 0.62 | 0.16 | 0.44 |
| 121 | 11.37 | O 88% | 0.70 | 1.03 | −0.48 | 0.42 |
| 122 | 11.51 | O 94% | 0.66 | 1.09 | 0.31 | 0.69 |
| 123 | 11.65 | O 89% | 0.64 | 0.90 | 0.32 | 0.62 |
| 124 | 11.83 | O 94% | 0.58 | 0.50 | 0.59 | 0.56 |
| 125 | 11.92 | O 93% | 0.44 | 0.57 | 0.39 | 0.47 |
| 126 | 12.00 | O 92% | 0.61 | 0.83 | 0.49 | 0.64 |
| 127 | 12.14 | O 75% | 0.93 | 0.77 | 1.07 | 0.92 |
| 128 | 12.31 | O 90% | 0.54 | 0.77 | 0.21 | 0.51 |
| 129 | 12.40 | O 92% | 0.67 | 0.80 | 0.22 | 0.56 |
| 130 | 12.56 | O 93% | 0.67 | 0.85 | 0.40 | 0.64 |
| 131 | 12.60 | O 91% | 0.44 | 0.68 | 0.17 | 0.43 |
| 132 | 12.69 | O 93% | 0.63 | 0.73 | 0.31 | 0.56 |
| 133 | 12.88 | O 86% | 0.28 | 0.79 | −1.54 | −0.16 |
| 134 | 12.96 | O 94% | 0.64 | 0.61 | 0.74 | 0.66 |
| 135 | 13.12 | O 94% | 0.78 | 0.51 | 0.99 | 0.76 |
| 136 | 13.13 | O 95% | 0.55 | 0.57 | 0.47 | 0.53 |
| 137 | 13.26 | O 91% | 0.50 | 0.58 | −0.11 | 0.32 |
| 138 | 13.47 | O 85% | 0.59 | 0.62 | 0.64 | 0.62 |
| 139 | 13.54 | O 90% | 0.72 | 0.70 | 1.78 | 1.07 |
| 140 | 13.90 | O 91% | 0.69 | 0.28 | 1.30 | 0.76 |
| 141 | 14.07 | O 93% | 0.89 | 0.58 | 2.23 | 1.23 |
| 142 | 14.20 | O 94% | 0.52 | 0.36 | −0.52 | 0.12 |
| 143 | 14.70 | O 91% | 1.84 | 1.14 | 1.86 | 1.61 |
| 144 | 14.84 | O 99% | −0.02 | 0.25 | −0.31 | −0.03 |
| 145 | 14.96 | O 88% | 1.80 | 1.02 | 0.70 | 1.18 |
| 146 | 15.36 | O 90% | 0.89 | 1.34 | 0.32 | 0.85 |
| 147 | 15.41 | O 94% | 1.62 | 2.26 | 0.74 | 1.54 |
| 148 | 15.43 | O 97% | 1.19 | 1.15 | 0.69 | 1.01 |
| 149 | 15.55 | O 91% | 0.68 | 0.81 | −0.58 | 0.30 |
| 150 | 15.84 | O 94% | 1.39 | 1.34 | 1.88 | 1.54 |
| 151 | 15.98 | O 92% | 1.68 | 0.93 | 3.36 | 1.99 |
| 152 | 16.08 | O 94% | 1.02 | 0.95 | 0.57 | 0.85 |
| 153 | 16.24 | O 88% | 1.20 | 0.94 | 2.70 | 1.62 |
| 154 | 16.43 | O 97% | 1.35 | 1.93 | 1.12 | 1.47 |
| 155 | 16.57 | O 97% | 1.42 | 1.00 | 1.11 | 1.18 |
| 156 | 16.63 | O 97% | 1.62 | 2.76 | 1.28 | 1.88 |
| 157 | 16.69 | O 93% | 1.02 | 1.33 | 0.65 | 1.00 |
| 158 | 16.84 | O 92% | 1.14 | 1.16 | 1.71 | 1.34 |
| 159 | 16.99 | O 95% | 0.57 | 0.67 | 0.43 | 0.56 |
| 160 | 17.23 | O 94% | 0.65 | 0.33 | 0.27 | 0.42 |
| 161 | 17.40 | O 94% | 0.73 | 0.67 | 0.49 | 0.63 |
| 162 | 17.49 | O 95% | 1.14 | 1.03 | 1.20 | 1.12 |
| 163 | 17.58 | O 95% | 0.75 | 1.10 | −0.20 | 0.55 |
| 164 | 17.67 | O 95% | 0.65 | 0.63 | −0.06 | 0.41 |
| 165 | 17.82 | O 95% | 1.05 | 1.32 | 0.18 | 0.85 |
| 166 | 18.12 | O 96% | −0.50 | 0.87 | −5.14 | −1.59 |
| 167 | 18.29 | O 94% | 0.39 | 0.50 | 0.03 | 0.30 |
| 168 | 18.42 | O 93% | 0.28 | 0.11 | 0.10 | 0.16 |
| 169 | 18.73 | O 92% | 0.08 | −0.38 | 0.25 | −0.01 |
| 170 | 19.57 | O 94% | 0.71 | 0.06 | 1.92 | 0.90 |
| 171 | 21.39 | O 96% | 1.00 | 0.99 | 1.45 | 1.14 |
| 172 | 21.46 | O 96% | 1.12 | 1.14 | 2.01 | 1.42 |
| 173 | 24.66 | O 96% | 0.68 | 0.71 | 0.59 | 0.66 |
| 174 | 25.15 | O 96% | 0.59 | 0.66 | 0.54 | 0.60 |
| 175 | 25.48 | O 95% | 1.06 | 0.71 | 1.30 | 1.02 |
| 176 | 26.27 | O 98% | 1.13 | 0.87 | 1.15 | 1.05 |
| 177 | 26.93 | O 98% | 1.32 | 1.64 | 0.87 | 1.28 |
| 178 | 27.08 | O 98% | 1.34 | 1.81 | 0.88 | 1.34 |
| 179 | 27.26 | O 98% | 1.31 | 1.60 | 0.91 | 1.28 |
| 180 | 27.66 | O 98% | 1.28 | 1.68 | 0.97 | 1.31 |

Over the whole mesh, with the branches numbered by frequency at each wave vector:

| Branch | Range (THz) | Mean γ | Its standard deviation | Heat capacity at 300 K (k) | Mostly |
| --- | --- | --- | --- | --- | --- |
| 1 | 0.44 to 2.03 | 3.36 | 2.43 | 0.995 | Ta 40% |
| 2 | 0.50 to 2.17 | 4.00 | 3.25 | 0.993 | Ta 39% |
| 3 | 0.84 to 2.49 | 1.92 | 2.24 | 0.991 | Ta 45% |
| 4 | 1.54 to 2.57 | 1.71 | 2.58 | 0.989 | Ta 46% |
| 5 | 2.05 to 2.72 | 1.25 | 1.69 | 0.988 | Ta 45% |
| 6 | 2.12 to 2.84 | 1.04 | 1.42 | 0.986 | Ta 42% |
| 7 | 2.24 to 3.00 | 1.12 | 1.32 | 0.985 | Ta 43% |
| 8 | 2.44 to 3.16 | 0.61 | 1.59 | 0.983 | Ta 41% |
| 9 | 2.73 to 3.31 | 1.15 | 1.57 | 0.981 | Ta 40% |
| 10 | 2.85 to 3.50 | 1.78 | 1.24 | 0.979 | Ta 34% |
| 11 | 2.99 to 3.61 | 2.05 | 1.20 | 0.977 | Ta 32% |
| 12 | 3.24 to 3.70 | 2.82 | 1.70 | 0.974 | K 33% |
| 13 | 3.42 to 3.76 | 2.51 | 0.92 | 0.972 | K 42% |
| 14 | 3.60 to 3.84 | 2.27 | 0.63 | 0.971 | K 53% |
| 15 | 3.69 to 3.93 | 2.22 | 0.45 | 0.969 | K 58% |
| 16 | 3.78 to 3.99 | 2.08 | 0.38 | 0.968 | K 63% |
| 17 | 3.84 to 4.03 | 2.02 | 0.27 | 0.968 | K 69% |
| 18 | 3.89 to 4.11 | 1.97 | 0.36 | 0.967 | K 67% |
| 19 | 3.94 to 4.20 | 2.03 | 0.37 | 0.966 | K 66% |
| 20 | 4.01 to 4.24 | 1.97 | 0.38 | 0.965 | K 64% |
| 21 | 4.03 to 4.29 | 2.01 | 0.32 | 0.964 | K 62% |
| 22 | 4.11 to 4.36 | 1.96 | 0.32 | 0.963 | K 63% |
| 23 | 4.22 to 4.40 | 1.91 | 0.39 | 0.961 | K 59% |
| 24 | 4.31 to 4.46 | 1.80 | 0.36 | 0.960 | K 57% |
| 25 | 4.37 to 4.51 | 1.80 | 0.41 | 0.959 | K 56% |
| 26 | 4.42 to 4.60 | 1.70 | 0.44 | 0.958 | K 57% |
| 27 | 4.48 to 4.68 | 1.68 | 0.38 | 0.957 | K 58% |
| 28 | 4.53 to 4.75 | 1.62 | 0.43 | 0.956 | K 58% |
| 29 | 4.57 to 4.79 | 1.55 | 0.31 | 0.955 | K 58% |
| 30 | 4.60 to 4.87 | 1.53 | 0.32 | 0.954 | K 57% |
| 31 | 4.68 to 4.91 | 1.50 | 0.27 | 0.953 | K 60% |
| 32 | 4.72 to 4.94 | 1.49 | 0.27 | 0.952 | K 60% |
| 33 | 4.77 to 4.98 | 1.48 | 0.27 | 0.951 | K 61% |
| 34 | 4.81 to 5.02 | 1.46 | 0.22 | 0.950 | K 62% |
| 35 | 4.86 to 5.06 | 1.47 | 0.24 | 0.949 | K 64% |
| 36 | 4.91 to 5.11 | 1.54 | 0.22 | 0.948 | K 67% |
| 37 | 4.94 to 5.14 | 1.51 | 0.28 | 0.948 | K 67% |
| 38 | 4.98 to 5.16 | 1.52 | 0.21 | 0.947 | K 70% |
| 39 | 5.02 to 5.19 | 1.49 | 0.18 | 0.946 | K 71% |
| 40 | 5.06 to 5.21 | 1.45 | 0.21 | 0.945 | K 71% |
| 41 | 5.10 to 5.25 | 1.46 | 0.19 | 0.945 | K 73% |
| 42 | 5.13 to 5.29 | 1.38 | 0.26 | 0.944 | K 70% |
| 43 | 5.18 to 5.33 | 1.34 | 0.31 | 0.943 | K 69% |
| 44 | 5.22 to 5.37 | 1.29 | 0.25 | 0.942 | K 69% |
| 45 | 5.29 to 5.42 | 1.33 | 0.30 | 0.941 | K 67% |
| 46 | 5.32 to 5.45 | 1.37 | 0.31 | 0.940 | K 66% |
| 47 | 5.36 to 5.51 | 1.37 | 0.32 | 0.939 | K 65% |
| 48 | 5.41 to 5.57 | 1.37 | 0.33 | 0.938 | K 63% |
| 49 | 5.47 to 5.63 | 1.34 | 0.31 | 0.937 | K 62% |
| 50 | 5.51 to 5.68 | 1.32 | 0.35 | 0.936 | K 57% |
| 51 | 5.55 to 5.74 | 1.27 | 0.37 | 0.935 | K 52% |
| 52 | 5.60 to 5.80 | 1.27 | 0.37 | 0.933 | K 51% |
| 53 | 5.65 to 5.87 | 1.25 | 0.39 | 0.932 | K 49% |
| 54 | 5.70 to 5.91 | 1.23 | 0.39 | 0.931 | K 46% |
| 55 | 5.76 to 5.97 | 1.20 | 0.39 | 0.929 | K 44% |
| 56 | 5.83 to 6.05 | 1.19 | 0.33 | 0.928 | K 44% |
| 57 | 5.93 to 6.09 | 1.20 | 0.34 | 0.927 | K 44% |
| 58 | 5.96 to 6.15 | 1.25 | 0.36 | 0.925 | K 44% |
| 59 | 6.03 to 6.21 | 1.29 | 0.33 | 0.924 | K 46% |
| 60 | 6.07 to 6.27 | 1.37 | 0.35 | 0.923 | K 49% |
| 61 | 6.11 to 6.33 | 1.34 | 0.31 | 0.921 | K 51% |
| 62 | 6.18 to 6.37 | 1.31 | 0.29 | 0.920 | K 48% |
| 63 | 6.22 to 6.45 | 1.19 | 0.33 | 0.919 | K 42% |
| 64 | 6.27 to 6.49 | 1.08 | 0.32 | 0.918 | O 42% |
| 65 | 6.30 to 6.53 | 1.02 | 0.31 | 0.917 | O 44% |
| 66 | 6.38 to 6.60 | 1.04 | 0.31 | 0.915 | O 48% |
| 67 | 6.41 to 6.65 | 0.92 | 0.32 | 0.913 | O 51% |
| 68 | 6.50 to 6.71 | 0.86 | 0.32 | 0.912 | O 52% |
| 69 | 6.58 to 6.81 | 0.83 | 0.28 | 0.910 | O 53% |
| 70 | 6.63 to 6.86 | 0.88 | 0.27 | 0.909 | O 53% |
| 71 | 6.70 to 6.97 | 0.81 | 0.31 | 0.907 | O 55% |
| 72 | 6.75 to 7.06 | 0.76 | 0.33 | 0.905 | O 57% |
| 73 | 6.81 to 7.11 | 0.67 | 0.35 | 0.903 | O 58% |
| 74 | 6.88 to 7.26 | 0.68 | 0.36 | 0.901 | O 58% |
| 75 | 6.94 to 7.28 | 0.48 | 0.39 | 0.900 | O 62% |
| 76 | 7.02 to 7.33 | 0.39 | 0.37 | 0.897 | O 65% |
| 77 | 7.07 to 7.40 | 0.50 | 0.43 | 0.895 | O 64% |
| 78 | 7.15 to 7.54 | 0.50 | 0.45 | 0.893 | O 64% |
| 79 | 7.20 to 7.57 | 0.47 | 0.45 | 0.891 | O 64% |
| 80 | 7.30 to 7.62 | 0.36 | 0.34 | 0.889 | O 63% |
| 81 | 7.39 to 7.74 | 0.41 | 0.39 | 0.887 | O 62% |
| 82 | 7.48 to 7.79 | 0.47 | 0.32 | 0.884 | O 65% |
| 83 | 7.56 to 7.88 | 0.37 | 0.29 | 0.882 | O 65% |
| 84 | 7.65 to 7.96 | 0.41 | 0.26 | 0.880 | O 67% |
| 85 | 7.75 to 8.02 | 0.39 | 0.27 | 0.877 | O 70% |
| 86 | 7.82 to 8.10 | 0.51 | 0.26 | 0.874 | O 69% |
| 87 | 7.89 to 8.20 | 0.50 | 0.24 | 0.872 | O 70% |
| 88 | 7.96 to 8.31 | 0.50 | 0.25 | 0.869 | O 69% |
| 89 | 8.06 to 8.38 | 0.50 | 0.26 | 0.867 | O 70% |
| 90 | 8.18 to 8.47 | 0.54 | 0.28 | 0.865 | O 71% |
| 91 | 8.25 to 8.53 | 0.58 | 0.28 | 0.862 | O 72% |
| 92 | 8.33 to 8.60 | 0.61 | 0.31 | 0.860 | O 73% |
| 93 | 8.41 to 8.69 | 0.57 | 0.25 | 0.857 | O 74% |
| 94 | 8.52 to 8.80 | 0.53 | 0.27 | 0.854 | O 74% |
| 95 | 8.62 to 8.90 | 0.45 | 0.24 | 0.852 | O 77% |
| 96 | 8.67 to 8.97 | 0.50 | 0.30 | 0.849 | O 75% |
| 97 | 8.75 to 9.14 | 0.42 | 0.26 | 0.846 | O 74% |
| 98 | 8.89 to 9.20 | 0.48 | 0.24 | 0.843 | O 72% |
| 99 | 9.02 to 9.31 | 0.64 | 0.24 | 0.839 | O 72% |
| 100 | 9.11 to 9.41 | 0.66 | 0.18 | 0.836 | O 71% |
| 101 | 9.21 to 9.47 | 0.61 | 0.19 | 0.833 | O 72% |
| 102 | 9.31 to 9.55 | 0.64 | 0.17 | 0.830 | O 72% |
| 103 | 9.43 to 9.67 | 0.62 | 0.17 | 0.826 | O 73% |
| 104 | 9.50 to 9.74 | 0.65 | 0.17 | 0.823 | O 73% |
| 105 | 9.62 to 9.81 | 0.65 | 0.17 | 0.821 | O 73% |
| 106 | 9.68 to 9.90 | 0.59 | 0.19 | 0.818 | O 74% |
| 107 | 9.76 to 9.98 | 0.54 | 0.19 | 0.815 | O 73% |
| 108 | 9.87 to 10.14 | 0.54 | 0.21 | 0.812 | O 74% |
| 109 | 9.92 to 10.29 | 0.53 | 0.18 | 0.808 | O 77% |
| 110 | 10.03 to 10.33 | 0.51 | 0.17 | 0.805 | O 78% |
| 111 | 10.12 to 10.40 | 0.48 | 0.17 | 0.802 | O 83% |
| 112 | 10.17 to 10.58 | 0.45 | 0.15 | 0.800 | O 86% |
| 113 | 10.26 to 10.66 | 0.51 | 0.17 | 0.796 | O 89% |
| 114 | 10.39 to 10.74 | 0.58 | 0.16 | 0.792 | O 88% |
| 115 | 10.53 to 10.92 | 0.63 | 0.18 | 0.787 | O 87% |
| 116 | 10.71 to 11.01 | 0.60 | 0.15 | 0.783 | O 88% |
| 117 | 10.83 to 11.10 | 0.63 | 0.15 | 0.779 | O 87% |
| 118 | 10.91 to 11.21 | 0.65 | 0.15 | 0.776 | O 89% |
| 119 | 11.03 to 11.37 | 0.69 | 0.13 | 0.771 | O 89% |
| 120 | 11.16 to 11.45 | 0.66 | 0.09 | 0.767 | O 88% |
| 121 | 11.28 to 11.65 | 0.66 | 0.11 | 0.762 | O 90% |
| 122 | 11.36 to 11.74 | 0.66 | 0.15 | 0.758 | O 90% |
| 123 | 11.41 to 11.86 | 0.65 | 0.17 | 0.754 | O 90% |
| 124 | 11.71 to 11.92 | 0.69 | 0.13 | 0.749 | O 91% |
| 125 | 11.80 to 12.08 | 0.71 | 0.12 | 0.744 | O 91% |
| 126 | 11.88 to 12.22 | 0.67 | 0.11 | 0.741 | O 91% |
| 127 | 11.92 to 12.25 | 0.62 | 0.09 | 0.737 | O 91% |
| 128 | 12.08 to 12.37 | 0.60 | 0.09 | 0.734 | O 92% |
| 129 | 12.18 to 12.47 | 0.59 | 0.11 | 0.731 | O 93% |
| 130 | 12.28 to 12.60 | 0.52 | 0.11 | 0.726 | O 94% |
| 131 | 12.59 to 12.83 | 0.61 | 0.09 | 0.716 | O 92% |
| 132 | 12.68 to 12.90 | 0.61 | 0.09 | 0.713 | O 92% |
| 133 | 12.79 to 12.99 | 0.58 | 0.20 | 0.709 | O 90% |
| 134 | 12.94 to 13.08 | 0.61 | 0.16 | 0.706 | O 91% |
| 135 | 13.01 to 13.13 | 0.51 | 0.16 | 0.703 | O 91% |
| 136 | 13.13 to 13.22 | 0.44 | 0.16 | 0.700 | O 88% |
| 137 | 13.20 to 13.35 | 0.52 | 0.16 | 0.696 | O 88% |
| 138 | 13.37 to 13.66 | 0.86 | 0.24 | 0.687 | O 86% |
| 139 | 13.46 to 13.79 | 0.94 | 0.22 | 0.683 | O 84% |
| 140 | 13.59 to 13.97 | 0.94 | 0.39 | 0.675 | O 89% |
| 141 | 13.98 to 14.10 | 1.40 | 0.20 | 0.668 | O 92% |
| 142 | 14.21 to 14.43 | 1.29 | 0.60 | 0.657 | O 93% |
| 143 | 14.45 to 14.76 | 2.11 | 0.54 | 0.647 | O 91% |
| 144 | 14.71 to 14.94 | 0.73 | 0.46 | 0.638 | O 95% |
| 145 | 14.89 to 15.16 | 0.41 | 0.23 | 0.632 | O 96% |
| 146 | 15.09 to 15.40 | 0.40 | 0.39 | 0.623 | O 92% |
| 147 | 15.24 to 15.64 | 0.70 | 0.35 | 0.617 | O 90% |
| 148 | 15.44 to 15.77 | 0.89 | 0.36 | 0.610 | O 92% |
| 149 | 15.56 to 15.89 | 1.45 | 0.42 | 0.604 | O 93% |
| 150 | 15.75 to 16.09 | 1.64 | 0.48 | 0.599 | O 93% |
| 151 | 15.90 to 16.18 | 1.09 | 0.45 | 0.593 | O 95% |
| 152 | 16.07 to 16.31 | 1.14 | 0.27 | 0.588 | O 93% |
| 153 | 16.23 to 16.39 | 1.20 | 0.33 | 0.583 | O 92% |
| 154 | 16.36 to 16.54 | 1.19 | 0.26 | 0.578 | O 96% |
| 155 | 16.45 to 16.64 | 1.38 | 0.26 | 0.575 | O 96% |
| 156 | 16.56 to 16.75 | 1.25 | 0.23 | 0.571 | O 95% |
| 157 | 16.68 to 16.92 | 1.15 | 0.24 | 0.566 | O 95% |
| 158 | 16.78 to 17.03 | 1.01 | 0.26 | 0.562 | O 94% |
| 159 | 16.96 to 17.19 | 0.98 | 0.23 | 0.556 | O 94% |
| 160 | 17.15 to 17.35 | 0.88 | 0.33 | 0.549 | O 95% |
| 161 | 17.24 to 17.47 | 0.85 | 0.29 | 0.546 | O 94% |
| 162 | 17.38 to 17.59 | 0.80 | 0.21 | 0.541 | O 94% |
| 163 | 17.52 to 17.73 | 0.63 | 0.26 | 0.536 | O 94% |
| 164 | 17.66 to 17.93 | 0.11 | 0.50 | 0.531 | O 94% |
| 165 | 17.72 to 18.06 | 0.27 | 0.47 | 0.526 | O 94% |
| 166 | 17.84 to 18.19 | −0.07 | 0.47 | 0.520 | O 94% |
| 167 | 18.23 to 18.45 | 0.14 | 0.23 | 0.510 | O 93% |
| 168 | 18.43 to 18.61 | 0.42 | 0.22 | 0.504 | O 92% |
| 169 | 18.74 to 20.03 | 0.61 | 0.49 | 0.469 | O 93% |
| 170 | 19.22 to 20.42 | 1.05 | 0.28 | 0.453 | O 95% |
| 171 | 21.05 to 21.40 | 1.10 | 0.29 | 0.413 | O 95% |
| 172 | 21.22 to 21.45 | 1.15 | 0.16 | 0.410 | O 95% |
| 173 | 24.67 to 24.90 | 0.69 | 0.02 | 0.309 | O 96% |
| 174 | 24.92 to 25.16 | 0.66 | 0.03 | 0.303 | O 96% |
| 175 | 25.28 to 25.95 | 1.03 | 0.06 | 0.289 | O 96% |
| 176 | 25.60 to 26.30 | 1.07 | 0.08 | 0.277 | O 97% |
| 177 | 26.14 to 26.91 | 1.23 | 0.09 | 0.264 | O 97% |
| 178 | 26.71 to 27.13 | 1.26 | 0.07 | 0.256 | O 98% |
| 179 | 27.18 to 27.51 | 1.32 | 0.04 | 0.248 | O 98% |
| 180 | 27.66 to 28.02 | 1.32 | 0.02 | 0.237 | O 99% |

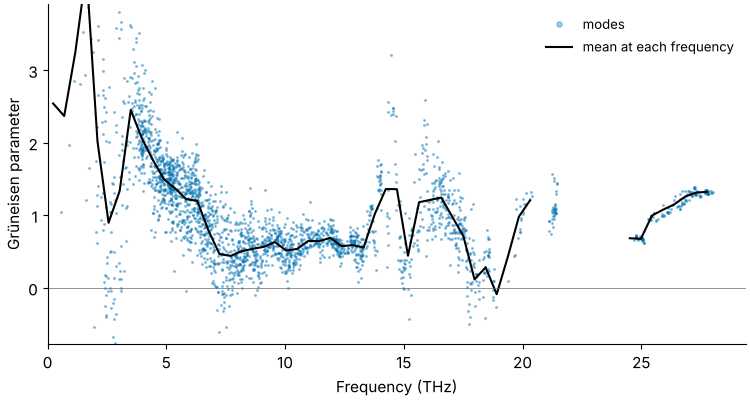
The volume Grüneisen parameters of 2,500 modes of ordering F2-68 picked at random from the mesh, of which 31 lie outside the plot. A positive one softens as the crystal swells. Modes with a negative one hold 3.2% of the heat capacity at 300 K.

#### Expansion to first order

Warming at a fixed cell builds up a thermal pressure, positive in compression, whose slope with temperature is Σ c·γᵢ/V over the modes, where c is a mode's heat capacity. Letting the cell yield turns that into α = S·Σ c·γ/V. At 300 K, Cv = 2.3892 k per atom and V = 12.624 Å³ per atom, so Cv/V = 2.6130 MPa/K.

| Direction | γ, weighted by heat capacity | Thermal pressure's slope (MPa/K) | α (10⁻⁶/K) |
| --- | --- | --- | --- |
| xx | 1.269 | 3.316 | 10.23 |
| yy | 1.108 | 2.895 | 6.98 |
| zz | 0.877 | 2.293 | 4.25 |
| yz | 0.041 | 0.106 | 0.14 |
| xz | −0.031 | −0.081 | −0.51 |
| xy | 0.087 | 0.229 | 5.20 |

The first three add up to a volume coefficient of 21.5×10⁻⁶/K, and the shears are engineering strains. The tensor's principal values are 4.2, 5.6, 11.7×10⁻⁶/K. Zero-point motion alone swells the static cell by 0.53% in volume. The heat capacity at constant pressure adds T·V·α·C·α, which is 0.0179 k per atom at 300 K.

| T (K) | γ = αBV/Cv | α along a (10⁻⁶/K) | along b | along c | α volume | Volume over the static one (%) | Cp (J/(K mol of atoms)) |
| --- | --- | --- | --- | --- | --- | --- | --- |
| 30 | 2.111 | 1.07 | 0.50 | 0.00 | 1.51 | 0.527 | 0.728 |
| 40 | 1.897 | 1.88 | 0.98 | 0.19 | 2.95 | 0.529 | 1.579 |
| 50 | 1.755 | 2.75 | 1.52 | 0.50 | 4.62 | 0.533 | 2.673 |
| 75 | 1.519 | 4.66 | 2.78 | 1.39 | 8.58 | 0.550 | 5.741 |
| 100 | 1.374 | 6.06 | 3.76 | 2.13 | 11.65 | 0.575 | 8.619 |
| 125 | 1.283 | 7.09 | 4.52 | 2.72 | 13.99 | 0.607 | 11.090 |
| 150 | 1.223 | 7.88 | 5.13 | 3.18 | 15.81 | 0.645 | 13.159 |
| 200 | 1.153 | 9.00 | 6.02 | 3.84 | 18.45 | 0.731 | 16.305 |
| 250 | 1.117 | 9.74 | 6.63 | 4.29 | 20.23 | 0.828 | 18.482 |
| 300 | 1.096 | 10.25 | 7.06 | 4.60 | 21.47 | 0.932 | 20.014 |
| 350 | 1.084 | 10.61 | 7.37 | 4.82 | 22.36 | 1.042 | 21.119 |
| 400 | 1.075 | 10.87 | 7.59 | 4.99 | 23.01 | 1.155 | 21.936 |
| 450 | 1.069 | 11.07 | 7.76 | 5.11 | 23.49 | 1.272 | 22.557 |
| 500 | 1.065 | 11.21 | 7.90 | 5.21 | 23.86 | 1.390 | 23.038 |
| 600 | 1.060 | 11.42 | 8.08 | 5.34 | 24.38 | 1.632 | 23.730 |
| 700 | 1.056 | 11.55 | 8.20 | 5.42 | 24.72 | 1.877 | 24.200 |
| 800 | 1.054 | 11.64 | 8.28 | 5.48 | 24.94 | 2.126 | 24.541 |
| 900 | 1.053 | 11.71 | 8.34 | 5.52 | 25.10 | 2.376 | 24.802 |
| 1000 | 1.051 | 11.75 | 8.38 | 5.55 | 25.22 | 2.628 | 25.012 |

Under 30 K the mesh is too coarse for the few modes that count.

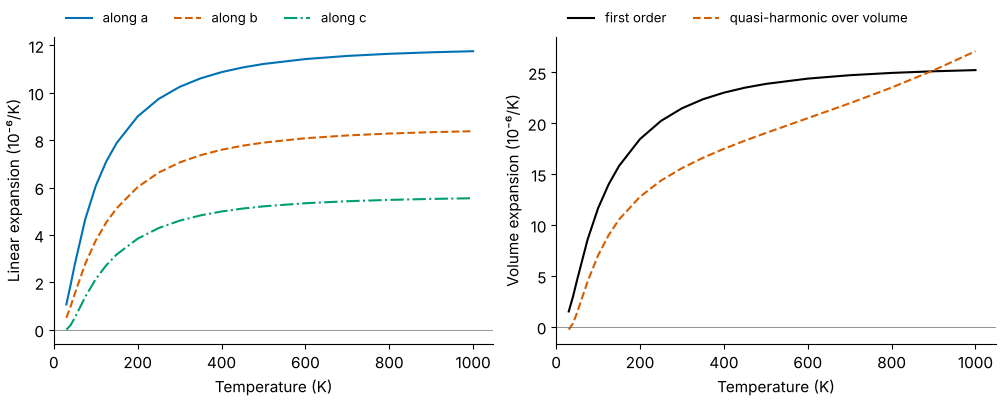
The coefficients of thermal expansion of ordering F2-68, along the conventional cell's axes to first order (left) and of its volume (right). The quasi-harmonic curve ends where its least free energy leaves the volumes in the fit, or at 1,000 K.

#### The quasi-harmonic approximation over volume

At each of these volumes the cell's shape and the atoms were relaxed in the static potential, and the phonons were calculated again. Energies are in meV per atom, the static one being measured from the static minimum.

| Change (%) | Volume (Å³/atom) | Static energy | Static pressure (GPa) | Lowest mode (THz) | Mean (THz) | Phonons' free energy at 0 K | 300 K | 600 K | 900 K | In the fit |
| --- | --- | --- | --- | --- | --- | --- | --- | --- | --- | --- |
| −3.5 | 12.182 | 7.39 | 5.625 | 0.47 | 10.289 | 63.83 | 36.55 | −50.78 | −175.31 | no |
| −2.0 | 12.372 | 2.31 | 3.021 | 0.46 | 10.115 | 62.75 | 34.87 | −53.60 | −179.37 | no |
| −1.0 | 12.498 | 0.56 | 1.442 | 0.45 | 10.004 | 62.06 | 33.75 | −55.50 | −182.13 | no |
| 0.0 | 12.624 | 0.00 | 0.000 | 0.44 | 9.900 | 61.41 | 32.65 | −57.42 | −184.90 | yes |
| 1.0 | 12.751 | 0.50 | −1.174 | 0.43 | 9.840 | 61.04 | 31.84 | −58.89 | −187.07 | yes |
| 2.0 | 12.877 | 1.90 | −2.368 | 0.42 | 9.790 | 60.73 | 31.41 | −59.62 | −188.12 | yes |
| 3.5 | 13.066 | 5.68 | −3.991 | 0.39 | 9.689 | 60.11 | 30.23 | −61.73 | −191.20 | yes |
| 5.0 | 13.255 | 11.25 | −5.402 | 0.37 | 9.589 | 59.49 | 28.97 | −64.01 | −194.57 | yes |
| 7.0 | 13.508 | 21.05 | −6.967 | 0.34 | 9.463 | 58.70 | 27.24 | −67.19 | −199.25 | yes |
| 9.5 | 13.824 | 35.44 | −8.043 | 0.63i | 9.383 | 58.21 | 25.37 | −70.88 | −204.73 | no |

Modes that are imaginary or under 0.1 THz are left out of the sums, and take their entropy with them. So the fit uses the longest run of volumes round the static one in which a real lowest mode keeps a third of its frequency, the share that is left out changes by under 0.05%, the cell relaxed, and the results lie on smooth curves.

The static energy is fitted by a third-order Birch–Murnaghan curve, which gives the calculated pressures within 0.06 GPa, and the phonons' free energy by a parabola, which misses it at 300 K by at most 0.136 meV per atom. Their sum F is least at the equilibrium volume. There B = V·∂²F/∂V², α = (∂s/∂V)/B with s the entropy, and Cp = Cv + T·V·B·α².

| T (K) | Volume (Å³/atom) | B (GPa) | α volume (10⁻⁶/K) | The same to first order | Cp (J/(K mol of atoms)) |
| --- | --- | --- | --- | --- | --- |
| 0 | 12.6729 | 126.5 | 0.0 | 0.0 | 0.000 |
| 50 | 12.6729 | 126.3 | 1.4 | 4.6 | 2.703 |
| 75 | 12.6740 | 125.9 | 4.5 | 8.6 | 5.775 |
| 100 | 12.6757 | 125.3 | 7.0 | 11.7 | 8.646 |
| 125 | 12.6782 | 124.7 | 9.0 | 14.0 | 11.107 |
| 150 | 12.6815 | 124.0 | 10.5 | 15.8 | 13.166 |
| 200 | 12.6888 | 122.5 | 12.8 | 18.5 | 16.290 |
| 250 | 12.6974 | 120.9 | 14.4 | 20.2 | 18.445 |
| 300 | 12.7069 | 119.2 | 15.6 | 21.5 | 19.956 |
| 350 | 12.7173 | 117.5 | 16.6 | 22.4 | 21.041 |
| 400 | 12.7281 | 115.7 | 17.5 | 23.0 | 21.840 |
| 450 | 12.7396 | 113.9 | 18.3 | 23.5 | 22.443 |
| 500 | 12.7513 | 112.0 | 19.0 | 23.9 | 22.909 |
| 600 | 12.7767 | 108.2 | 20.5 | 24.4 | 23.577 |
| 700 | 12.8037 | 104.3 | 22.0 | 24.7 | 24.031 |
| 800 | 12.8328 | 100.3 | 23.5 | 24.9 | 24.368 |
| 900 | 12.8642 | 96.2 | 25.2 | 25.1 | 24.637 |
| 1000 | 12.8978 | 91.9 | 27.1 | 25.2 | 24.871 |

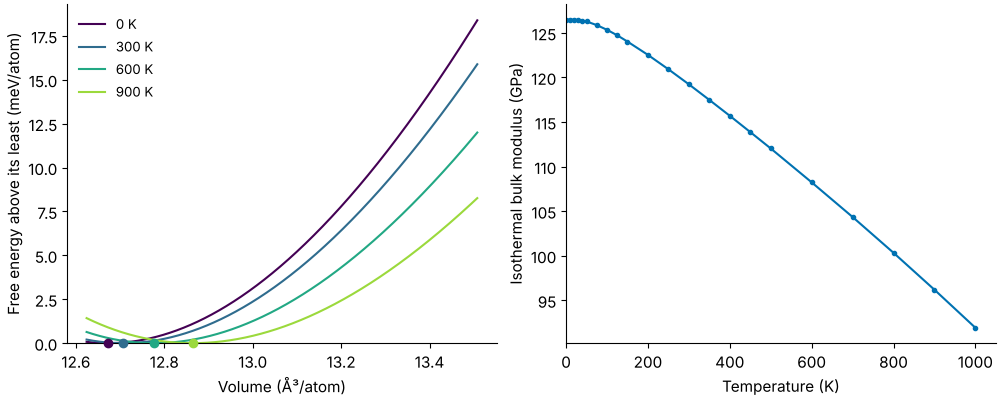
The fitted quasi-harmonic free energy of ordering F2-68 against volume, each curve measured from its own lowest value, with a dot on each minimum that lies inside the range (left). The bulk modulus is the curvature at the minimum (right).

#### Error bars

The first-order calculation was repeated with a supercell of 1440 atoms, a mesh of 6×4×4 and strains of ±1.0%. Its lowest mode is 0.64 THz. At 300 K the two runs give the following.

| Run | α along a (10⁻⁶/K) | along b | along c | α volume | γ = αBV/Cv | Static B (GPa) | Cp (J/(K mol of atoms)) | Entropy (J/(K mol of atoms)) |
| --- | --- | --- | --- | --- | --- | --- | --- | --- |
| Main | 10.25 | 7.06 | 4.60 | 21.47 | 1.10 | 133.45 | 20.01 | 20.71 |
| Repeated | 11.37 | 7.21 | 1.75 | 19.60 | 1.01 | 134.58 | 20.01 | 20.71 |

The fit over volume was repeated without an outer volume.

| Fit | B (GPa) | α volume (10⁻⁶/K) |
| --- | --- | --- |
| All volumes | 119.22 | 15.59 |
| Without the largest | 114.10 | 16.17 |

| Value | Source | Arithmetic | Change |
| --- | --- | --- | --- |
| Volume expansion, first order (10⁻⁶/K) | supercell, mesh and strain | 19.60 − 21.47 | −1.87 |
| Volume expansion, first order (10⁻⁶/K) | the two theories | 15.59 − 21.47 | −5.88 |
| Volume expansion, quasi-harmonic over volume (10⁻⁶/K) | the two theories | 21.47 − 15.59 | 5.88 |
| Volume expansion, quasi-harmonic over volume (10⁻⁶/K) | the fit's range | 16.17 − 15.59 | 0.58 |
| Grüneisen parameter, αBV/Cv | supercell, mesh and strain | 1.01 − 1.10 | −0.09 |
| Grüneisen parameter, αBV/Cv | the two theories | −5.88 × 0.0511, which is BV/Cv in 10⁶ K | −0.30 |
| Cp (J/(K mol of atoms)) | supercell, mesh and strain | 20.01 − 20.01 | 0.00 |
| Cp (J/(K mol of atoms)) | the expansion's bar | 2 × 6.17/21.47 × 0.15, which is Cp − Cv | 0.09 |
| Vibrational entropy (J/(K mol of atoms)) | supercell, mesh and strain | 20.71 − 20.71 | 0.00 |
| Static bulk modulus (GPa) | supercell, mesh and strain | 134.58 − 133.45 | 1.13 |
| Bulk modulus, quasi-harmonic over volume (GPa) | the fit's range | 114.10 − 119.22 | −5.12 |

A value's bar is the root of the sum of the squares of its changes, and at least one in the last place that is printed.

### Ordering F2-1

The ordering (P1, 60 atoms) was taken from DFT and relaxed again in the learned potential, since phonons need a structure at rest in the forces that are used. Its volume went from 12.688 to 12.632 Å³ per atom, a change of −0.4%, and the furthest that an atom moved within the cell was 0.065 Å. The conventional cell is then a = 6.891, b = 9.693 and c = 11.701 Å, with α = 82.2°, β = 78.2° and γ = 89.1°.

The force constants come from moving each of the 60 atoms of the primitive cell by ±0.02 Å along three axes, in a supercell of 3420 atoms whose shortest repeat is 35.9 Å. On a mesh of 8×6×6 wave vectors, which avoids Γ, the frequencies reach 28.06 THz and average 9.92 THz. The lowest is 0.44 THz, so none is imaginary.

The mesh's modes are spread as follows, per atom of the crystal. Each mode is divided among the elements by their shares of its kinetic energy.

| Frequency (THz) | All | O | K | Nb | Ru | Ta |
| --- | --- | --- | --- | --- | --- | --- |
| 0.00 to 0.94 | 0.0021 | 0.0004 | 0.0004 | 0.0003 | 0.0003 | 0.0007 |
| 0.94 to 1.87 | 0.0201 | 0.0025 | 0.0030 | 0.0027 | 0.0032 | 0.0086 |
| 1.87 to 2.81 | 0.0898 | 0.0084 | 0.0098 | 0.0137 | 0.0146 | 0.0433 |
| 2.81 to 3.74 | 0.1052 | 0.0154 | 0.0313 | 0.0185 | 0.0167 | 0.0234 |
| 3.74 to 4.68 | 0.2667 | 0.0384 | 0.1607 | 0.0200 | 0.0203 | 0.0273 |
| 4.68 to 5.61 | 0.3476 | 0.0656 | 0.2215 | 0.0179 | 0.0215 | 0.0211 |
| 5.61 to 6.55 | 0.2756 | 0.1017 | 0.1226 | 0.0153 | 0.0172 | 0.0187 |
| 6.55 to 7.48 | 0.2172 | 0.1246 | 0.0355 | 0.0198 | 0.0176 | 0.0197 |
| 7.48 to 8.42 | 0.1881 | 0.1273 | 0.0080 | 0.0244 | 0.0162 | 0.0121 |
| 8.42 to 9.36 | 0.1668 | 0.1236 | 0.0030 | 0.0197 | 0.0130 | 0.0075 |
| 9.36 to 10.29 | 0.1708 | 0.1274 | 0.0020 | 0.0173 | 0.0171 | 0.0070 |
| 10.29 to 11.23 | 0.1326 | 0.1176 | 0.0006 | 0.0055 | 0.0067 | 0.0023 |
| 11.23 to 12.16 | 0.1351 | 0.1229 | 0.0004 | 0.0043 | 0.0055 | 0.0019 |
| 12.16 to 13.10 | 0.1297 | 0.1195 | 0.0004 | 0.0038 | 0.0038 | 0.0023 |
| 13.10 to 14.03 | 0.1014 | 0.0909 | 0.0003 | 0.0039 | 0.0042 | 0.0021 |
| 14.03 to 14.97 | 0.0514 | 0.0478 | 0.0001 | 0.0010 | 0.0023 | 0.0003 |
| 14.97 to 15.90 | 0.0755 | 0.0694 | 0.0001 | 0.0009 | 0.0050 | 0.0002 |
| 15.90 to 16.84 | 0.1238 | 0.1172 | 0.0001 | 0.0016 | 0.0047 | 0.0003 |
| 16.84 to 17.78 | 0.1183 | 0.1112 | 0.0001 | 0.0035 | 0.0031 | 0.0003 |
| 17.78 to 18.71 | 0.0738 | 0.0685 | 0.0001 | 0.0024 | 0.0027 | 0.0002 |
| 18.71 to 19.65 | 0.0167 | 0.0152 | 0.0000 | 0.0006 | 0.0008 | 0.0000 |
| 19.65 to 20.58 | 0.0250 | 0.0235 | 0.0000 | 0.0004 | 0.0011 | 0.0000 |
| 20.58 to 21.52 | 0.0329 | 0.0311 | 0.0000 | 0.0005 | 0.0012 | 0.0001 |
| 21.52 to 22.45 | 0.0005 | 0.0004 | 0.0000 | 0.0000 | 0.0000 | 0.0000 |
| 24.32 to 25.26 | 0.0333 | 0.0319 | 0.0000 | 0.0006 | 0.0006 | 0.0001 |
| 25.26 to 26.20 | 0.0245 | 0.0235 | 0.0001 | 0.0005 | 0.0002 | 0.0002 |
| 26.20 to 27.13 | 0.0373 | 0.0362 | 0.0001 | 0.0005 | 0.0002 | 0.0003 |
| 27.13 to 28.07 | 0.0382 | 0.0376 | 0.0000 | 0.0003 | 0.0001 | 0.0001 |

#### Heat capacity and entropy

With x = hν/kT, a mode adds k·x²eˣ/(eˣ − 1)² to the heat capacity, k[x/(eˣ − 1) − ln(1 − e⁻ˣ)] to the entropy, and hν/2 + kT ln(1 − e⁻ˣ) to the free energy. These are averaged over the mesh, and given per atom. The mean square frequency is 132.36 THz², which corresponds to a Debye temperature of (h/k)·√(5⟨ν²⟩/3) = 713 K.

| T (K) | Free energy (meV) | Energy (meV) | Entropy (k) | Cv (k) | Cv (J/(g K)) |
| --- | --- | --- | --- | --- | --- |
| 0 | 61.52 | 61.52 | 0.0000 | 0.0000 | 0.0000 |
| 30 | 61.51 | 61.57 | 0.0266 | 0.0840 | 0.0165 |
| 40 | 61.47 | 61.69 | 0.0638 | 0.1857 | 0.0364 |
| 50 | 61.39 | 61.90 | 0.1189 | 0.3172 | 0.0622 |
| 75 | 60.93 | 62.98 | 0.3170 | 0.6868 | 0.1346 |
| 100 | 59.99 | 64.84 | 0.5631 | 1.0330 | 0.2025 |
| 125 | 58.50 | 67.40 | 0.8263 | 1.3292 | 0.2606 |
| 150 | 56.43 | 70.54 | 1.0912 | 1.5765 | 0.3090 |
| 200 | 50.62 | 78.19 | 1.5994 | 1.9508 | 0.3824 |
| 250 | 42.71 | 87.18 | 2.0641 | 2.2082 | 0.4329 |
| 300 | 32.90 | 97.10 | 2.4836 | 2.3879 | 0.4681 |
| 350 | 21.37 | 107.68 | 2.8618 | 2.5163 | 0.4933 |
| 400 | 8.29 | 118.74 | 3.2043 | 2.6101 | 0.5117 |
| 450 | −6.20 | 130.14 | 3.5159 | 2.6801 | 0.5254 |
| 500 | −21.97 | 141.81 | 3.8012 | 2.7335 | 0.5358 |
| 600 | −56.96 | 165.71 | 4.3067 | 2.8077 | 0.5504 |
| 700 | −96.00 | 190.12 | 4.7433 | 2.8552 | 0.5597 |
| 800 | −138.56 | 214.87 | 5.1268 | 2.8874 | 0.5660 |
| 900 | −184.24 | 239.86 | 5.4682 | 2.9100 | 0.5704 |
| 1000 | −232.71 | 265.01 | 5.7757 | 2.9265 | 0.5737 |

#### Stiffness

The cell was strained by ±0.6% in each of the six Voigt directions, with shears as engineering strains, and its atoms were relaxed each time. x, y and z are the Cartesian axes in which the conventional cell's unit vectors are a = (1.000, 0.000, 0.000), b = (0.015, 1.000, 0.000), c = (0.204, 0.133, 0.970). Stresses are in GPa, and positive in tension.

| Strain | xx | yy | zz | yz | xz | xy | Energy (meV/atom) | Largest shift (Å) |
| --- | --- | --- | --- | --- | --- | --- | --- | --- |
| +xx | 1.461 | 0.492 | 0.450 | 0.010 | −0.043 | −0.058 | 0.350 | 0.012 |
| −xx | −1.524 | −0.520 | −0.485 | −0.008 | 0.045 | 0.057 | 0.359 | 0.012 |
| +yy | 0.488 | 1.606 | 0.430 | 0.050 | 0.000 | −0.142 | 0.385 | 0.013 |
| −yy | −0.525 | −1.696 | −0.447 | −0.050 | 0.002 | 0.169 | 0.399 | 0.013 |
| +zz | 0.441 | 0.424 | 1.704 | −0.003 | 0.005 | 0.018 | 0.409 | 0.011 |
| −zz | −0.493 | −0.453 | −1.830 | 0.012 | −0.004 | −0.050 | 0.428 | 0.012 |
| +yz | 0.008 | 0.042 | −0.011 | 0.384 | −0.087 | −0.008 | 0.092 | 0.018 |
| −yz | −0.010 | −0.056 | 0.005 | −0.386 | 0.086 | 0.004 | 0.092 | 0.017 |
| +xz | −0.051 | −0.001 | −0.001 | −0.086 | 0.329 | 0.019 | 0.079 | 0.019 |
| −xz | 0.036 | 0.000 | −0.009 | 0.088 | −0.322 | −0.020 | 0.078 | 0.019 |
| +xy | −0.067 | −0.170 | 0.029 | −0.005 | 0.020 | 0.648 | 0.154 | 0.009 |
| −xy | 0.047 | 0.141 | −0.042 | 0.006 | −0.019 | −0.639 | 0.153 | 0.009 |

Each column of the stiffness is the difference between two such stresses over 0.012. So C₁₁ = (1.461 − (−1.524))/0.012 = 248.7 GPa. Making the matrix symmetric and giving it the relaxed structure's symmetry changes no entry by more than 0.2 GPa.

| C (GPa) | xx | yy | zz | yz | xz | xy |
| --- | --- | --- | --- | --- | --- | --- |
| xx | 248.7 | 84.4 | 77.9 | 1.5 | −7.3 | −9.5 |
| yy | 84.4 | 275.2 | 73.1 | 8.2 | −0.1 | −25.9 |
| zz | 77.9 | 73.1 | 294.5 | −1.3 | 0.7 | 5.8 |
| yz | 1.5 | 8.2 | −1.3 | 64.1 | −14.4 | −1.0 |
| xz | −7.3 | −0.1 | 0.7 | −14.4 | 54.3 | 3.2 |
| xy | −9.5 | −25.9 | 5.8 | −1.0 | 3.2 | 107.2 |

Its least eigenvalue is 43.5 GPa, so it resists every strain. Its inverse is the compliance S, and one over the sum of S's upper left nine entries is the static bulk modulus under even pressure, 141.7 GPa.

#### Grüneisen parameters

The force constants were calculated again in each of the twelve strained cells. A mode with eigenvector e and angular frequency ω then has γᵢ = −⟨e|∂D/∂εᵢ|e⟩/(2ω²) = −∂ln ω/∂εᵢ, where D is the dynamical matrix, and its volume parameter is the mean of γ along x, y and z. The optical modes at Γ are these. Modes within 0.005 THz share their mean. No separate long-range electric term is added to the phonons, so the splitting of longitudinal from transverse optical modes is missing at Γ and rough near it.

| Mode | THz | Mostly | γ xx | γ yy | γ zz | γ volume |
| --- | --- | --- | --- | --- | --- | --- |
| 4 | 1.96 | Ta 73% | 7.67 | 18.19 | −2.60 | 7.75 |
| 5 | 1.99 | Ta 63% | 6.68 | 1.85 | 15.17 | 7.90 |
| 6 | 2.30 | Ta 45% | 8.62 | 21.23 | −3.55 | 8.77 |
| 7 | 2.50 | K 35% | 2.77 | 2.04 | 2.14 | 2.32 |
| 8 | 2.61 | Ta 65% | 1.72 | −0.30 | 5.26 | 2.23 |
| 9 | 2.87 | Ta 43% | 0.98 | 0.00 | 3.35 | 1.44 |
| 10 | 3.19 | K 32% | 1.39 | 1.68 | 1.06 | 1.38 |
| 11 | 3.26 | Ta 41% | 0.32 | −0.09 | 0.30 | 0.18 |
| 12 | 3.60 | K 42% | 2.91 | 3.72 | 2.06 | 2.89 |
| 13 | 3.63 | K 47% | 3.19 | 1.68 | 2.33 | 2.40 |
| 14 | 3.72 | K 44% | 3.80 | 2.71 | 5.10 | 3.87 |
| 15 | 3.75 | K 43% | 4.15 | 2.74 | 4.28 | 3.73 |
| 16 | 3.80 | K 57% | 2.01 | 1.01 | 2.07 | 1.69 |
| 17 | 3.87 | K 72% | 3.20 | 1.06 | 2.32 | 2.19 |
| 18 | 4.03 | K 67% | 1.67 | 0.96 | 2.40 | 1.68 |
| 19 | 4.04 | K 85% | 1.89 | 1.15 | 2.82 | 1.95 |
| 20 | 4.10 | K 67% | 0.65 | 3.37 | 1.06 | 1.69 |
| 21 | 4.13 | K 77% | 1.69 | 2.37 | 2.96 | 2.34 |
| 22 | 4.18 | K 77% | 1.43 | 2.60 | 2.74 | 2.25 |
| 23 | 4.36 | K 61% | 2.58 | 1.03 | 1.81 | 1.81 |
| 24 | 4.40 | K 58% | 1.90 | 2.13 | 2.06 | 2.03 |
| 25 | 4.45 | K 47% | 2.15 | 1.46 | 1.72 | 1.78 |
| 26 | 4.49 | K 56% | 2.58 | 1.12 | 2.25 | 1.98 |
| 27 | 4.52 | K 46% | 1.83 | 1.50 | 1.81 | 1.71 |
| 28 | 4.61 | K 59% | 1.89 | 1.80 | 1.42 | 1.71 |
| 29 | 4.63 | K 51% | 1.77 | 0.83 | 1.24 | 1.28 |
| 30 | 4.64 | K 64% | 2.21 | 1.31 | 1.09 | 1.54 |
| 31 | 4.69 | K 58% | 1.91 | 2.27 | 1.44 | 1.87 |
| 32 | 4.76 | K 64% | 1.92 | 1.82 | 0.89 | 1.54 |
| 33 | 4.87 | K 69% | 2.32 | 1.61 | 1.42 | 1.79 |
| 34 | 4.89 | K 64% | 2.10 | 0.67 | 1.09 | 1.28 |
| 35 | 4.94 | K 69% | 0.98 | 1.56 | 1.40 | 1.32 |
| 36 | 4.97 | K 66% | 1.99 | 1.75 | 0.89 | 1.54 |
| 37 | 5.01 | K 70% | 1.48 | 2.19 | 0.62 | 1.43 |
| 38 | 5.06 | K 72% | 1.48 | 1.57 | 2.13 | 1.72 |
| 39 | 5.10 | K 72% | 1.22 | 2.10 | 0.93 | 1.41 |
| 40 | 5.15 | K 79% | 2.69 | 2.19 | 0.61 | 1.83 |
| 41 | 5.17 | K 67% | 2.42 | 2.49 | 1.00 | 1.97 |
| 42 | 5.25 | K 70% | 1.74 | 2.21 | 0.42 | 1.46 |
| 43 | 5.28 | K 64% | 1.35 | 1.64 | 1.05 | 1.34 |
| 44 | 5.34 | K 71% | 1.14 | 1.56 | 1.54 | 1.42 |
| 45 | 5.43 | K 50% | 1.53 | 2.15 | 1.38 | 1.69 |
| 46 | 5.44 | K 52% | 0.60 | 1.71 | 0.49 | 0.93 |
| 47 | 5.51 | K 55% | 0.92 | 0.95 | 1.54 | 1.14 |
| 48 | 5.55 | O 43% | 0.56 | 0.31 | 0.59 | 0.49 |
| 49 | 5.63 | K 55% | 0.53 | 1.02 | 1.41 | 0.99 |
| 50 | 5.68 | K 50% | 1.96 | 1.51 | 0.03 | 1.17 |
| 51 | 5.70 | K 44% | 0.65 | 0.79 | 1.68 | 1.04 |
| 52 | 5.74 | K 45% | 0.59 | 1.39 | 1.46 | 1.15 |
| 53 | 5.77 | K 55% | 1.40 | 1.45 | 1.15 | 1.33 |
| 54 | 5.84 | O 47% | 1.25 | 1.28 | 0.55 | 1.02 |
| 55 | 5.92 | O 45% | 1.18 | 0.65 | 1.08 | 0.97 |
| 56 | 5.95 | O 53% | 0.75 | 0.33 | 1.15 | 0.74 |
| 57 | 6.02 | O 46% | 0.55 | 0.52 | 1.64 | 0.90 |
| 58 | 6.04 | K 70% | 1.20 | 0.63 | 2.79 | 1.54 |
| 59 | 6.06 | O 51% | 0.84 | 0.74 | 1.10 | 0.89 |
| 60 | 6.10 | O 48% | 1.32 | 0.45 | 0.86 | 0.88 |
| 61 | 6.12 | K 40% | 1.02 | 0.89 | 2.13 | 1.35 |
| 62 | 6.19 | K 54% | 0.78 | 1.61 | 2.72 | 1.70 |
| 63 | 6.23 | K 54% | 0.65 | 0.21 | 3.05 | 1.30 |
| 64 | 6.27 | O 49% | 0.57 | 0.09 | 3.01 | 1.23 |
| 65 | 6.41 | K 60% | 0.43 | 1.06 | 2.41 | 1.30 |
| 66 | 6.46 | O 41% | 0.61 | 1.75 | 1.25 | 1.20 |
| 67 | 6.58 | O 54% | 1.36 | 2.57 | 0.34 | 1.42 |
| 68 | 6.59 | O 65% | 1.36 | 2.57 | 0.34 | 1.42 |
| 69 | 6.66 | O 57% | 0.81 | 0.85 | 0.86 | 0.84 |
| 70 | 6.69 | O 57% | 0.82 | 1.15 | 1.08 | 1.02 |
| 71 | 6.70 | O 58% | 1.26 | 1.15 | 0.87 | 1.09 |
| 72 | 6.78 | O 50% | 1.23 | 1.37 | 1.27 | 1.29 |
| 73 | 6.88 | O 48% | 1.38 | 0.78 | 0.99 | 1.05 |
| 74 | 6.92 | O 50% | 1.47 | 1.38 | 0.48 | 1.11 |
| 75 | 6.97 | O 52% | 0.86 | 0.81 | 0.84 | 0.84 |
| 76 | 7.16 | O 55% | 0.73 | 0.71 | 0.31 | 0.58 |
| 77 | 7.26 | O 61% | 0.81 | 1.05 | 0.21 | 0.69 |
| 78 | 7.41 | O 34% | 1.64 | 1.17 | 1.24 | 1.35 |
| 79 | 7.45 | O 51% | 1.35 | 1.06 | 1.19 | 1.20 |
| 80 | 7.47 | O 40% | 1.17 | 0.46 | 1.08 | 0.90 |
| 81 | 7.62 | O 71% | 1.10 | 0.48 | 1.45 | 1.01 |
| 82 | 7.77 | O 58% | 1.34 | 1.03 | 0.99 | 1.12 |
| 83 | 7.83 | O 60% | 0.50 | 0.23 | 0.47 | 0.40 |
| 84 | 7.90 | O 70% | 0.56 | 0.05 | 0.71 | 0.44 |
| 85 | 7.98 | O 66% | −0.26 | −0.23 | 0.13 | −0.12 |
| 86 | 8.08 | O 69% | 0.24 | 0.17 | 0.36 | 0.26 |
| 87 | 8.14 | O 70% | −0.09 | −0.60 | 0.09 | −0.20 |
| 88 | 8.25 | O 72% | 0.93 | 0.68 | 0.95 | 0.85 |
| 89 | 8.34 | O 69% | 0.53 | 0.62 | 0.43 | 0.53 |
| 90 | 8.44 | O 71% | 0.83 | 1.25 | 0.74 | 0.94 |
| 91 | 8.46 | O 66% | 0.79 | 0.92 | 0.93 | 0.88 |
| 92 | 8.52 | O 72% | 1.07 | 0.84 | 1.11 | 1.00 |
| 93 | 8.65 | O 67% | 0.57 | 0.45 | 0.69 | 0.57 |
| 94 | 8.79 | O 88% | 0.41 | 0.03 | 0.55 | 0.33 |
| 95 | 8.82 | O 68% | 0.52 | 0.25 | 0.70 | 0.49 |
| 96 | 8.89 | O 75% | 0.19 | 0.45 | −0.63 | 0.00 |
| 97 | 8.96 | O 79% | 0.42 | 0.57 | 0.21 | 0.40 |
| 98 | 9.04 | O 93% | 0.34 | 0.86 | 0.04 | 0.41 |
| 99 | 9.12 | O 79% | 0.31 | 0.84 | 0.07 | 0.41 |
| 100 | 9.16 | O 67% | 0.76 | 0.68 | 0.66 | 0.70 |
| 101 | 9.22 | O 64% | 0.84 | 0.47 | 0.91 | 0.74 |
| 102 | 9.27 | O 60% | 0.95 | 1.09 | 0.69 | 0.91 |
| 103 | 9.50 | O 72% | 0.74 | 0.83 | 0.67 | 0.75 |
| 104 | 9.55 | O 69% | 0.80 | 0.46 | 0.93 | 0.73 |
| 105 | 9.72 | O 75% | 0.60 | 0.60 | 0.92 | 0.71 |
| 106 | 9.80 | O 82% | 0.66 | 0.80 | 0.56 | 0.67 |
| 107 | 9.92 | O 74% | 0.33 | 0.29 | 0.29 | 0.31 |
| 108 | 9.93 | O 89% | 0.41 | 0.54 | 0.40 | 0.45 |
| 109 | 9.96 | O 80% | 0.53 | 0.34 | −0.08 | 0.26 |
| 110 | 10.09 | O 89% | 0.20 | 0.13 | −0.06 | 0.09 |
| 111 | 10.22 | O 87% | 0.31 | −0.05 | 0.50 | 0.25 |
| 112 | 10.28 | O 90% | 0.19 | 0.15 | 0.09 | 0.14 |
| 113 | 10.31 | O 87% | 0.46 | 0.43 | 0.38 | 0.43 |
| 114 | 10.43 | O 78% | 0.59 | 0.41 | 0.85 | 0.61 |
| 115 | 10.58 | O 84% | 0.53 | 0.72 | 0.24 | 0.50 |
| 116 | 10.87 | O 85% | 0.63 | 0.81 | 0.43 | 0.62 |
| 117 | 10.95 | O 85% | 0.42 | 0.67 | 0.19 | 0.43 |
| 118 | 11.06 | O 79% | 0.75 | 0.78 | 0.69 | 0.74 |
| 119 | 11.10 | O 84% | 0.65 | 0.86 | 0.51 | 0.67 |
| 120 | 11.23 | O 88% | 0.49 | 0.79 | 0.40 | 0.56 |
| 121 | 11.35 | O 89% | 0.80 | 1.09 | 0.15 | 0.68 |
| 122 | 11.49 | O 95% | 0.69 | 1.09 | 0.54 | 0.77 |
| 123 | 11.59 | O 89% | 0.60 | 0.84 | 0.48 | 0.64 |
| 124 | 11.85 | O 94% | 0.54 | 0.40 | 0.53 | 0.49 |
| 125 | 11.87 | O 91% | 0.53 | 0.98 | 0.59 | 0.70 |
| 126 | 11.95 | O 94% | 0.48 | 0.47 | 0.39 | 0.45 |
| 127 | 12.12 | O 76% | 0.79 | 0.59 | 0.87 | 0.75 |
| 128 | 12.28 | O 90% | 0.48 | 0.84 | 0.26 | 0.53 |
| 129 | 12.40 | O 92% | 0.77 | 0.78 | 0.42 | 0.66 |
| 130 | 12.46 | O 92% | 0.41 | 0.70 | 0.27 | 0.46 |
| 131 | 12.53 | O 95% | 0.75 | 0.72 | 0.72 | 0.73 |
| 132 | 12.62 | O 94% | 0.62 | 0.80 | 0.39 | 0.60 |
| 133 | 12.89 | O 88% | 0.41 | 0.82 | −0.27 | 0.32 |
| 134 | 12.94 | O 93% | 0.46 | 0.54 | 0.01 | 0.34 |
| 135 | 13.14 | O 95% | 0.48 | 0.47 | 0.46 | 0.47 |
| 136 | 13.15 | O 96% | 0.65 | 0.52 | 0.62 | 0.59 |
| 137 | 13.27 | O 91% | 0.52 | 0.54 | 0.35 | 0.47 |
| 138 | 13.39 | O 88% | 0.60 | 0.57 | 1.03 | 0.73 |
| 139 | 13.43 | O 90% | 0.81 | 0.67 | 2.06 | 1.18 |
| 140 | 13.64 | O 92% | 0.94 | 0.49 | 2.18 | 1.20 |
| 141 | 14.02 | O 92% | 0.90 | 0.58 | 1.98 | 1.16 |
| 142 | 14.14 | O 92% | 1.04 | 0.58 | 1.52 | 1.04 |
| 143 | 14.78 | O 93% | 1.32 | 0.88 | 2.29 | 1.50 |
| 144 | 14.85 | O 98% | 0.82 | 0.69 | 1.39 | 0.96 |
| 145 | 15.05 | O 87% | 1.41 | 0.81 | 3.14 | 1.78 |
| 146 | 15.42 | O 89% | 1.10 | 0.84 | 1.70 | 1.21 |
| 147 | 15.54 | O 88% | 0.86 | 0.71 | 1.42 | 1.00 |
| 148 | 15.64 | O 96% | 1.60 | 1.55 | 2.30 | 1.82 |
| 149 | 15.71 | O 98% | 2.58 | 4.20 | 1.05 | 2.61 |
| 150 | 15.85 | O 97% | 2.20 | 1.87 | 3.20 | 2.42 |
| 151 | 16.05 | O 97% | 1.71 | 1.11 | 1.85 | 1.56 |
| 152 | 16.23 | O 87% | 0.81 | 0.64 | 2.22 | 1.22 |
| 153 | 16.38 | O 93% | 1.89 | 1.80 | 3.44 | 2.38 |
| 154 | 16.50 | O 95% | 1.63 | 1.52 | 2.44 | 1.86 |
| 155 | 16.69 | O 96% | 2.12 | 2.90 | 2.40 | 2.47 |
| 156 | 16.83 | O 92% | 1.16 | 0.98 | 1.38 | 1.17 |
| 157 | 16.88 | O 92% | 0.57 | 0.72 | 0.89 | 0.73 |
| 158 | 16.91 | O 98% | 2.11 | 2.03 | 2.51 | 2.21 |
| 159 | 17.23 | O 96% | 1.14 | 1.28 | 1.01 | 1.15 |
| 160 | 17.33 | O 94% | 0.36 | 0.13 | 0.89 | 0.46 |
| 161 | 17.43 | O 92% | 0.77 | 0.47 | 1.26 | 0.83 |
| 162 | 17.61 | O 92% | 0.68 | 0.53 | 0.99 | 0.73 |
| 163 | 17.66 | O 96% | 1.30 | 1.94 | 0.71 | 1.32 |
| 164 | 17.76 | O 96% | 1.51 | 2.30 | 1.43 | 1.75 |
| 165 | 17.93 | O 97% | 1.50 | 2.10 | 1.15 | 1.58 |
| 166 | 18.08 | O 95% | 0.60 | 1.53 | −0.75 | 0.46 |
| 167 | 18.41 | O 93% | 0.41 | 0.18 | 0.84 | 0.48 |
| 168 | 18.60 | O 92% | 0.50 | 0.37 | 0.93 | 0.60 |
| 169 | 18.98 | O 89% | 0.02 | −0.44 | 0.84 | 0.14 |
| 170 | 19.61 | O 93% | 0.77 | 0.04 | 2.03 | 0.95 |
| 171 | 21.46 | O 96% | 1.08 | 1.10 | 1.52 | 1.24 |
| 172 | 21.51 | O 95% | 1.05 | 1.10 | 1.36 | 1.17 |
| 173 | 24.62 | O 95% | 0.66 | 0.72 | 0.79 | 0.72 |
| 174 | 25.07 | O 95% | 0.59 | 0.66 | 0.70 | 0.65 |
| 175 | 25.45 | O 95% | 1.15 | 0.70 | 1.55 | 1.13 |
| 176 | 26.39 | O 98% | 1.24 | 0.87 | 1.53 | 1.21 |
| 177 | 27.00 | O 98% | 1.39 | 1.80 | 0.94 | 1.38 |
| 178 | 27.09 | O 97% | 1.32 | 1.83 | 0.84 | 1.33 |
| 179 | 27.40 | O 98% | 1.39 | 1.78 | 1.14 | 1.44 |
| 180 | 27.62 | O 98% | 1.28 | 1.68 | 1.01 | 1.32 |

Over the whole mesh, with the branches numbered by frequency at each wave vector:

| Branch | Range (THz) | Mean γ | Its standard deviation | Heat capacity at 300 K (k) | Mostly |
| --- | --- | --- | --- | --- | --- |
| 1 | 0.44 to 2.07 | 4.62 | 2.03 | 0.995 | Ta 48% |
| 2 | 0.50 to 2.25 | 4.19 | 1.61 | 0.993 | Ta 47% |
| 3 | 0.85 to 2.47 | 3.85 | 1.61 | 0.991 | Ta 52% |
| 4 | 1.93 to 2.59 | 3.93 | 1.80 | 0.989 | Ta 53% |
| 5 | 2.04 to 2.81 | 2.86 | 1.34 | 0.987 | Ta 46% |
| 6 | 2.30 to 2.93 | 2.35 | 1.41 | 0.986 | Ta 41% |
| 7 | 2.37 to 3.08 | 2.21 | 1.41 | 0.984 | Ta 35% |
| 8 | 2.50 to 3.23 | 2.18 | 1.10 | 0.982 | Ta 31% |
| 9 | 2.72 to 3.41 | 1.62 | 1.01 | 0.979 | Ta 29% |
| 10 | 2.98 to 3.57 | 2.12 | 0.76 | 0.977 | K 28% |
| 11 | 3.14 to 3.68 | 2.11 | 0.70 | 0.975 | K 31% |
| 12 | 3.31 to 3.75 | 2.35 | 0.64 | 0.973 | K 38% |
| 13 | 3.48 to 3.84 | 2.20 | 0.47 | 0.971 | K 47% |
| 14 | 3.65 to 3.90 | 2.26 | 0.51 | 0.970 | K 54% |
| 15 | 3.74 to 3.97 | 2.16 | 0.33 | 0.969 | K 61% |
| 16 | 3.83 to 4.00 | 2.04 | 0.26 | 0.968 | K 67% |
| 17 | 3.88 to 4.10 | 1.99 | 0.27 | 0.967 | K 68% |
| 18 | 3.91 to 4.16 | 1.95 | 0.30 | 0.966 | K 66% |
| 19 | 3.99 to 4.20 | 2.00 | 0.27 | 0.965 | K 65% |
| 20 | 4.02 to 4.26 | 1.97 | 0.29 | 0.964 | K 63% |
| 21 | 4.05 to 4.33 | 1.92 | 0.22 | 0.963 | K 62% |
| 22 | 4.17 to 4.38 | 1.84 | 0.25 | 0.962 | K 61% |
| 23 | 4.24 to 4.42 | 1.87 | 0.32 | 0.961 | K 58% |
| 24 | 4.30 to 4.47 | 1.83 | 0.27 | 0.960 | K 56% |
| 25 | 4.35 to 4.52 | 1.77 | 0.28 | 0.959 | K 56% |
| 26 | 4.42 to 4.63 | 1.77 | 0.33 | 0.958 | K 57% |
| 27 | 4.45 to 4.68 | 1.76 | 0.32 | 0.957 | K 57% |
| 28 | 4.52 to 4.75 | 1.65 | 0.36 | 0.956 | K 55% |
| 29 | 4.56 to 4.78 | 1.63 | 0.29 | 0.955 | K 56% |
| 30 | 4.60 to 4.86 | 1.63 | 0.24 | 0.954 | K 57% |
| 31 | 4.64 to 4.91 | 1.63 | 0.26 | 0.953 | K 57% |
| 32 | 4.68 to 4.95 | 1.60 | 0.24 | 0.952 | K 58% |
| 33 | 4.75 to 5.00 | 1.56 | 0.23 | 0.951 | K 59% |
| 34 | 4.78 to 5.07 | 1.59 | 0.20 | 0.950 | K 61% |
| 35 | 4.83 to 5.07 | 1.54 | 0.25 | 0.949 | K 62% |
| 36 | 4.89 to 5.11 | 1.52 | 0.22 | 0.949 | K 64% |
| 37 | 4.94 to 5.14 | 1.56 | 0.21 | 0.948 | K 66% |
| 38 | 4.97 to 5.17 | 1.53 | 0.22 | 0.947 | K 68% |
| 39 | 5.02 to 5.20 | 1.58 | 0.19 | 0.946 | K 70% |
| 40 | 5.07 to 5.22 | 1.52 | 0.19 | 0.945 | K 69% |
| 41 | 5.09 to 5.26 | 1.50 | 0.18 | 0.945 | K 71% |
| 42 | 5.14 to 5.29 | 1.43 | 0.23 | 0.944 | K 70% |
| 43 | 5.17 to 5.34 | 1.40 | 0.24 | 0.943 | K 69% |
| 44 | 5.25 to 5.39 | 1.39 | 0.22 | 0.942 | K 68% |
| 45 | 5.28 to 5.43 | 1.38 | 0.24 | 0.941 | K 66% |
| 46 | 5.32 to 5.47 | 1.40 | 0.24 | 0.940 | K 65% |
| 47 | 5.37 to 5.53 | 1.37 | 0.29 | 0.939 | K 64% |
| 48 | 5.41 to 5.57 | 1.36 | 0.32 | 0.938 | K 62% |
| 49 | 5.47 to 5.67 | 1.32 | 0.28 | 0.937 | K 59% |
| 50 | 5.51 to 5.69 | 1.33 | 0.35 | 0.936 | K 55% |
| 51 | 5.55 to 5.73 | 1.31 | 0.35 | 0.935 | K 51% |
| 52 | 5.59 to 5.82 | 1.28 | 0.36 | 0.933 | K 50% |
| 53 | 5.65 to 5.88 | 1.29 | 0.37 | 0.932 | K 47% |
| 54 | 5.71 to 5.96 | 1.36 | 0.39 | 0.931 | K 46% |
| 55 | 5.80 to 6.00 | 1.29 | 0.36 | 0.929 | K 44% |
| 56 | 5.85 to 6.05 | 1.29 | 0.31 | 0.928 | K 43% |
| 57 | 5.92 to 6.12 | 1.31 | 0.28 | 0.926 | K 43% |
| 58 | 5.96 to 6.19 | 1.34 | 0.28 | 0.925 | K 44% |
| 59 | 6.03 to 6.22 | 1.40 | 0.26 | 0.924 | K 46% |
| 60 | 6.07 to 6.27 | 1.45 | 0.29 | 0.923 | K 49% |
| 61 | 6.12 to 6.33 | 1.49 | 0.29 | 0.921 | K 48% |
| 62 | 6.17 to 6.37 | 1.47 | 0.27 | 0.920 | K 51% |
| 63 | 6.21 to 6.42 | 1.37 | 0.26 | 0.919 | K 44% |
| 64 | 6.26 to 6.49 | 1.32 | 0.28 | 0.918 | K 42% |
| 65 | 6.29 to 6.55 | 1.29 | 0.25 | 0.916 | O 42% |
| 66 | 6.36 to 6.58 | 1.29 | 0.27 | 0.915 | O 43% |
| 67 | 6.40 to 6.66 | 1.24 | 0.28 | 0.913 | O 47% |
| 68 | 6.51 to 6.75 | 1.27 | 0.30 | 0.912 | O 49% |
| 69 | 6.55 to 6.80 | 1.17 | 0.25 | 0.910 | O 50% |
| 70 | 6.60 to 6.88 | 1.14 | 0.22 | 0.908 | O 51% |
| 71 | 6.66 to 6.93 | 1.07 | 0.28 | 0.907 | O 53% |
| 72 | 6.75 to 7.04 | 1.01 | 0.27 | 0.905 | O 55% |
| 73 | 6.81 to 7.12 | 0.94 | 0.38 | 0.903 | O 57% |
| 74 | 6.91 to 7.17 | 0.84 | 0.37 | 0.901 | O 59% |
| 75 | 6.97 to 7.22 | 0.73 | 0.40 | 0.899 | O 62% |
| 76 | 7.04 to 7.31 | 0.66 | 0.40 | 0.897 | O 63% |
| 77 | 7.12 to 7.37 | 0.69 | 0.39 | 0.895 | O 64% |
| 78 | 7.17 to 7.46 | 0.59 | 0.36 | 0.893 | O 64% |
| 79 | 7.25 to 7.53 | 0.65 | 0.36 | 0.891 | O 65% |
| 80 | 7.36 to 7.62 | 0.61 | 0.29 | 0.888 | O 63% |
| 81 | 7.43 to 7.74 | 0.58 | 0.28 | 0.886 | O 63% |
| 82 | 7.50 to 7.81 | 0.57 | 0.27 | 0.884 | O 64% |
| 83 | 7.58 to 7.90 | 0.54 | 0.23 | 0.882 | O 66% |
| 84 | 7.66 to 7.99 | 0.54 | 0.24 | 0.879 | O 68% |
| 85 | 7.73 to 8.05 | 0.52 | 0.26 | 0.876 | O 70% |
| 86 | 7.81 to 8.14 | 0.56 | 0.25 | 0.874 | O 70% |
| 87 | 7.90 to 8.21 | 0.58 | 0.18 | 0.872 | O 69% |
| 88 | 8.00 to 8.31 | 0.60 | 0.19 | 0.869 | O 69% |
| 89 | 8.07 to 8.43 | 0.56 | 0.21 | 0.867 | O 69% |
| 90 | 8.15 to 8.46 | 0.62 | 0.22 | 0.865 | O 70% |
| 91 | 8.25 to 8.54 | 0.61 | 0.21 | 0.862 | O 72% |
| 92 | 8.32 to 8.59 | 0.62 | 0.24 | 0.860 | O 72% |
| 93 | 8.46 to 8.68 | 0.59 | 0.19 | 0.857 | O 74% |
| 94 | 8.49 to 8.79 | 0.61 | 0.20 | 0.855 | O 76% |
| 95 | 8.60 to 8.91 | 0.53 | 0.21 | 0.852 | O 77% |
| 96 | 8.67 to 8.99 | 0.50 | 0.18 | 0.849 | O 75% |
| 97 | 8.74 to 9.12 | 0.49 | 0.22 | 0.846 | O 74% |
| 98 | 8.81 to 9.18 | 0.52 | 0.22 | 0.843 | O 74% |
| 99 | 8.97 to 9.29 | 0.65 | 0.19 | 0.840 | O 74% |
| 100 | 9.04 to 9.38 | 0.69 | 0.18 | 0.837 | O 72% |
| 101 | 9.20 to 9.44 | 0.64 | 0.17 | 0.833 | O 72% |
| 102 | 9.25 to 9.52 | 0.64 | 0.15 | 0.830 | O 72% |
| 103 | 9.39 to 9.62 | 0.64 | 0.12 | 0.827 | O 70% |
| 104 | 9.47 to 9.70 | 0.60 | 0.13 | 0.825 | O 73% |
| 105 | 9.59 to 9.79 | 0.55 | 0.14 | 0.822 | O 74% |
| 106 | 9.66 to 9.89 | 0.51 | 0.15 | 0.818 | O 73% |
| 107 | 9.75 to 9.97 | 0.49 | 0.15 | 0.816 | O 71% |
| 108 | 9.87 to 10.04 | 0.41 | 0.14 | 0.813 | O 73% |
| 109 | 9.92 to 10.24 | 0.39 | 0.17 | 0.810 | O 75% |
| 110 | 10.00 to 10.30 | 0.43 | 0.14 | 0.806 | O 80% |
| 111 | 10.08 to 10.38 | 0.42 | 0.12 | 0.803 | O 85% |
| 112 | 10.18 to 10.56 | 0.44 | 0.12 | 0.800 | O 88% |
| 113 | 10.28 to 10.67 | 0.50 | 0.15 | 0.796 | O 90% |
| 114 | 10.37 to 10.75 | 0.54 | 0.13 | 0.793 | O 90% |
| 115 | 10.51 to 10.87 | 0.57 | 0.13 | 0.788 | O 88% |
| 116 | 10.69 to 11.00 | 0.55 | 0.11 | 0.783 | O 89% |
| 117 | 10.83 to 11.09 | 0.54 | 0.13 | 0.780 | O 88% |
| 118 | 10.89 to 11.24 | 0.59 | 0.12 | 0.776 | O 89% |
| 119 | 11.01 to 11.34 | 0.65 | 0.11 | 0.772 | O 89% |
| 120 | 11.09 to 11.41 | 0.65 | 0.10 | 0.768 | O 89% |
| 121 | 11.28 to 11.61 | 0.68 | 0.10 | 0.763 | O 91% |
| 122 | 11.35 to 11.70 | 0.71 | 0.14 | 0.760 | O 91% |
| 123 | 11.38 to 11.81 | 0.68 | 0.14 | 0.755 | O 92% |
| 124 | 11.64 to 11.90 | 0.72 | 0.13 | 0.750 | O 91% |
| 125 | 11.74 to 12.03 | 0.73 | 0.11 | 0.746 | O 92% |
| 126 | 11.82 to 12.16 | 0.69 | 0.13 | 0.742 | O 92% |
| 127 | 11.89 to 12.24 | 0.60 | 0.09 | 0.738 | O 91% |
| 128 | 12.02 to 12.36 | 0.58 | 0.07 | 0.735 | O 93% |
| 129 | 12.17 to 12.44 | 0.56 | 0.08 | 0.732 | O 93% |
| 130 | 12.26 to 12.56 | 0.52 | 0.09 | 0.727 | O 94% |
| 131 | 12.52 to 12.81 | 0.57 | 0.06 | 0.717 | O 93% |
| 132 | 12.60 to 12.86 | 0.60 | 0.06 | 0.714 | O 93% |
| 133 | 12.79 to 12.94 | 0.51 | 0.12 | 0.710 | O 90% |
| 134 | 12.92 to 13.06 | 0.53 | 0.09 | 0.706 | O 91% |
| 135 | 13.01 to 13.14 | 0.51 | 0.09 | 0.703 | O 91% |
| 136 | 13.09 to 13.21 | 0.50 | 0.08 | 0.700 | O 90% |
| 137 | 13.18 to 13.32 | 0.52 | 0.08 | 0.697 | O 89% |
| 138 | 13.30 to 13.52 | 0.86 | 0.28 | 0.691 | O 88% |
| 139 | 13.40 to 13.59 | 0.89 | 0.28 | 0.688 | O 88% |
| 140 | 13.48 to 13.80 | 1.35 | 0.10 | 0.681 | O 91% |
| 141 | 13.78 to 14.08 | 1.26 | 0.12 | 0.671 | O 92% |
| 142 | 14.16 to 14.49 | 1.30 | 0.27 | 0.658 | O 93% |
| 143 | 14.56 to 14.87 | 2.11 | 0.48 | 0.642 | O 93% |
| 144 | 14.79 to 14.98 | 1.43 | 0.51 | 0.636 | O 94% |
| 145 | 14.94 to 15.14 | 1.25 | 0.34 | 0.631 | O 95% |
| 146 | 15.12 to 15.46 | 1.24 | 0.43 | 0.622 | O 91% |
| 147 | 15.28 to 15.72 | 1.28 | 0.35 | 0.615 | O 89% |
| 148 | 15.54 to 15.84 | 1.47 | 0.42 | 0.608 | O 91% |
| 149 | 15.72 to 16.02 | 2.09 | 0.35 | 0.599 | O 94% |
| 150 | 15.85 to 16.17 | 2.03 | 0.29 | 0.593 | O 95% |
| 151 | 16.04 to 16.29 | 1.92 | 0.31 | 0.588 | O 95% |
| 152 | 16.15 to 16.46 | 1.87 | 0.36 | 0.584 | O 94% |
| 153 | 16.32 to 16.50 | 1.75 | 0.37 | 0.580 | O 94% |
| 154 | 16.43 to 16.61 | 1.77 | 0.29 | 0.576 | O 95% |
| 155 | 16.52 to 16.78 | 1.75 | 0.35 | 0.571 | O 95% |
| 156 | 16.64 to 16.87 | 1.80 | 0.30 | 0.567 | O 96% |
| 157 | 16.78 to 17.01 | 1.46 | 0.29 | 0.562 | O 95% |
| 158 | 16.94 to 17.17 | 1.18 | 0.25 | 0.557 | O 94% |
| 159 | 17.12 to 17.37 | 1.08 | 0.19 | 0.551 | O 94% |
| 160 | 17.25 to 17.44 | 1.13 | 0.28 | 0.546 | O 94% |
| 161 | 17.37 to 17.59 | 1.10 | 0.22 | 0.541 | O 93% |
| 162 | 17.52 to 17.73 | 1.24 | 0.31 | 0.537 | O 94% |
| 163 | 17.59 to 17.85 | 1.36 | 0.24 | 0.533 | O 95% |
| 164 | 17.72 to 17.96 | 1.05 | 0.36 | 0.528 | O 94% |
| 165 | 17.82 to 18.17 | 0.99 | 0.23 | 0.523 | O 94% |
| 166 | 17.95 to 18.52 | 0.71 | 0.13 | 0.515 | O 91% |
| 167 | 18.31 to 18.67 | 0.64 | 0.13 | 0.504 | O 93% |
| 168 | 18.59 to 18.77 | 0.72 | 0.19 | 0.498 | O 91% |
| 169 | 18.85 to 20.14 | 0.74 | 0.39 | 0.465 | O 93% |
| 170 | 19.35 to 20.42 | 1.13 | 0.27 | 0.452 | O 94% |
| 171 | 21.14 to 21.45 | 1.18 | 0.10 | 0.411 | O 95% |
| 172 | 21.29 to 21.53 | 1.08 | 0.09 | 0.408 | O 94% |
| 173 | 24.62 to 24.79 | 0.74 | 0.02 | 0.312 | O 96% |
| 174 | 24.85 to 25.09 | 0.68 | 0.02 | 0.305 | O 96% |
| 175 | 25.33 to 25.99 | 1.16 | 0.04 | 0.288 | O 96% |
| 176 | 25.68 to 26.42 | 1.24 | 0.08 | 0.275 | O 97% |
| 177 | 26.25 to 26.96 | 1.32 | 0.09 | 0.263 | O 97% |
| 178 | 26.76 to 27.28 | 1.33 | 0.09 | 0.254 | O 98% |
| 179 | 27.19 to 27.57 | 1.40 | 0.07 | 0.247 | O 98% |
| 180 | 27.61 to 28.06 | 1.36 | 0.02 | 0.236 | O 99% |

#### Expansion to first order

Warming at a fixed cell builds up a thermal pressure, positive in compression, whose slope with temperature is Σ c·γᵢ/V over the modes, where c is a mode's heat capacity. Letting the cell yield turns that into α = S·Σ c·γ/V. At 300 K, Cv = 2.3879 k per atom and V = 12.632 Å³ per atom, so Cv/V = 2.6099 MPa/K.

| Direction | γ, weighted by heat capacity | Thermal pressure's slope (MPa/K) | α (10⁻⁶/K) |
| --- | --- | --- | --- |
| xx | 1.265 | 3.302 | 8.59 |
| yy | 1.194 | 3.116 | 6.99 |
| zz | 1.336 | 3.487 | 7.76 |
| yz | 0.033 | 0.086 | 0.17 |
| xz | −0.044 | −0.114 | −1.21 |
| xy | 0.074 | 0.193 | 3.87 |

The first three add up to a volume coefficient of 23.3×10⁻⁶/K, and the shears are engineering strains. The tensor's principal values are 5.6, 7.7, 10.0×10⁻⁶/K. Zero-point motion alone swells the static cell by 0.59% in volume. The heat capacity at constant pressure adds T·V·α·C·α, which is 0.0214 k per atom at 300 K.

| T (K) | γ = αBV/Cv | α along a (10⁻⁶/K) | along b | along c | α volume | Volume over the static one (%) | Cp (J/(K mol of atoms)) |
| --- | --- | --- | --- | --- | --- | --- | --- |
| 30 | 2.874 | 0.67 | 0.46 | 0.71 | 1.86 | 0.596 | 0.699 |
| 40 | 2.436 | 1.31 | 0.94 | 1.21 | 3.49 | 0.598 | 1.544 |
| 50 | 2.158 | 2.03 | 1.50 | 1.74 | 5.28 | 0.603 | 2.638 |
| 75 | 1.778 | 3.66 | 2.79 | 2.97 | 9.42 | 0.621 | 5.718 |
| 100 | 1.582 | 4.88 | 3.79 | 3.96 | 12.61 | 0.649 | 8.606 |
| 125 | 1.468 | 5.78 | 4.54 | 4.76 | 15.05 | 0.684 | 11.083 |
| 150 | 1.398 | 6.47 | 5.14 | 5.41 | 17.00 | 0.724 | 13.155 |
| 200 | 1.323 | 7.46 | 6.02 | 6.43 | 19.91 | 0.817 | 16.307 |
| 250 | 1.287 | 8.13 | 6.62 | 7.16 | 21.92 | 0.921 | 18.491 |
| 300 | 1.267 | 8.59 | 7.05 | 7.67 | 23.34 | 1.035 | 20.032 |
| 350 | 1.255 | 8.92 | 7.35 | 8.04 | 24.36 | 1.154 | 21.148 |
| 400 | 1.248 | 9.16 | 7.58 | 8.31 | 25.11 | 1.278 | 21.976 |
| 450 | 1.242 | 9.34 | 7.75 | 8.52 | 25.68 | 1.405 | 22.607 |
| 500 | 1.239 | 9.48 | 7.88 | 8.67 | 26.11 | 1.535 | 23.099 |
| 600 | 1.234 | 9.67 | 8.07 | 8.89 | 26.72 | 1.799 | 23.811 |
| 700 | 1.231 | 9.80 | 8.19 | 9.03 | 27.10 | 2.068 | 24.300 |
| 800 | 1.229 | 9.88 | 8.27 | 9.12 | 27.37 | 2.341 | 24.660 |
| 900 | 1.228 | 9.94 | 8.33 | 9.19 | 27.55 | 2.615 | 24.940 |
| 1000 | 1.227 | 9.99 | 8.37 | 9.24 | 27.69 | 2.891 | 25.168 |

Under 30 K the mesh is too coarse for the few modes that count.

#### The quasi-harmonic approximation over volume

At each of these volumes the cell's shape and the atoms were relaxed in the static potential, and the phonons were calculated again. Energies are in meV per atom, the static one being measured from the static minimum.

| Change (%) | Volume (Å³/atom) | Static energy | Static pressure (GPa) | Lowest mode (THz) | Mean (THz) | Phonons' free energy at 0 K | 300 K | 600 K | 900 K | In the fit |
| --- | --- | --- | --- | --- | --- | --- | --- | --- | --- | --- |
| −3.5 | 12.190 | 7.49 | 5.663 | 0.47 | 10.317 | 64.00 | 36.87 | −50.21 | −174.49 | yes |
| −2.0 | 12.380 | 2.36 | 3.065 | 0.46 | 10.141 | 62.91 | 35.19 | −53.03 | −178.55 | yes |
| −1.0 | 12.506 | 0.57 | 1.476 | 0.44 | 10.027 | 62.21 | 34.06 | −54.97 | −181.34 | yes |
| 0.0 | 12.632 | 0.00 | 0.000 | 0.43 | 9.917 | 61.52 | 32.90 | −56.96 | −184.24 | yes |
| 1.0 | 12.759 | 0.54 | −1.359 | 0.43 | 9.814 | 60.88 | 31.74 | −59.00 | −187.20 | yes |
| 2.0 | 12.885 | 2.10 | −2.524 | 1.06i | 9.733 | 60.38 | 30.76 | −60.59 | −189.36 | no |
| 3.5 | 13.075 | 6.08 | −4.162 | 0.40 | 9.651 | 59.87 | 29.81 | −62.44 | −192.25 | no |
| 5.0 | 13.264 | 11.86 | −5.586 | 0.37 | 9.551 | 59.25 | 28.56 | −64.73 | −195.60 | no |
| 7.0 | 13.517 | 21.95 | −7.138 | 0.32 | 9.428 | 58.48 | 26.91 | −67.75 | −200.07 | no |
| 9.5 | 13.832 | 36.45 | −8.263 | 0.32i | 9.351 | 58.01 | 25.00 | −71.56 | −205.77 | no |

Modes that are imaginary or under 0.1 THz are left out of the sums, and take their entropy with them. So the fit uses the longest run of volumes round the static one in which a real lowest mode keeps a third of its frequency, the share that is left out changes by under 0.05%, the cell relaxed, and the results lie on smooth curves.

The static energy is fitted by a third-order Birch–Murnaghan curve, which gives the calculated pressures within 0.01 GPa, and the phonons' free energy by a parabola, which misses it at 300 K by at most 0.004 meV per atom. Their sum F is least at the equilibrium volume. There B = V·∂²F/∂V², α = (∂s/∂V)/B with s the entropy, and Cp = Cv + T·V·B·α².

| T (K) | Volume (Å³/atom) | B (GPa) | α volume (10⁻⁶/K) | The same to first order | Cp (J/(K mol of atoms)) |
| --- | --- | --- | --- | --- | --- |
| 0 | 12.7075 | 139.7 | 0.0 | 0.0 | 0.000 |
| 50 | 12.7088 | 139.4 | 5.9 | 5.3 | 2.700 |
| 75 | 12.7115 | 138.9 | 10.4 | 9.4 | 5.794 |
| 100 | 12.7154 | 138.2 | 13.8 | 12.6 | 8.688 |
| 125 | 12.7202 | 137.4 | 16.5 | 15.1 | 11.169 |
| 150 | 12.7259 | 136.5 | 18.8 | 17.0 | 13.246 |
| 200 | 12.7389 | 134.6 | 22.2 | 19.9 | 16.407 |
| 250 | 12.7539 | 132.7 | 24.8 | 21.9 | 18.600 |

By 300 K the least free energy has left the volumes in the fit, and no value is given.

#### Error bars

The first-order calculation was repeated with a supercell of 1440 atoms, a mesh of 6×4×4 and strains of ±1.0%. Its lowest mode is 0.64 THz. At 300 K the two runs give the following.

| Run | α along a (10⁻⁶/K) | along b | along c | α volume | γ = αBV/Cv | Static B (GPa) | Cp (J/(K mol of atoms)) | Entropy (J/(K mol of atoms)) |
| --- | --- | --- | --- | --- | --- | --- | --- | --- |
| Main | 8.59 | 7.05 | 7.67 | 23.34 | 1.27 | 141.72 | 20.03 | 20.65 |
| Repeated | 8.60 | 7.08 | 7.52 | 23.15 | 1.25 | 141.41 | 20.03 | 20.65 |

The route over volume ends at 250 K, so the two theories' difference there is carried to 300 K in proportion to the temperature.

| Value | Source | Arithmetic | Change |
| --- | --- | --- | --- |
| Volume expansion, first order (10⁻⁶/K) | supercell, mesh and strain | 23.15 − 23.34 | −0.19 |
| Volume expansion, first order (10⁻⁶/K) | the two theories | (24.79 − 21.92) × 300/250 | 3.44 |
| Grüneisen parameter, αBV/Cv | supercell, mesh and strain | 1.25 − 1.27 | −0.02 |
| Grüneisen parameter, αBV/Cv | the two theories | 3.44 × 0.0543, which is BV/Cv in 10⁶ K | 0.19 |
| Cp (J/(K mol of atoms)) | supercell, mesh and strain | 20.03 − 20.03 | 0.00 |
| Cp (J/(K mol of atoms)) | the expansion's bar | 2 × 3.45/23.34 × 0.18, which is Cp − Cv | 0.05 |
| Vibrational entropy (J/(K mol of atoms)) | supercell, mesh and strain | 20.65 − 20.65 | 0.00 |
| Static bulk modulus (GPa) | supercell, mesh and strain | 141.41 − 141.72 | −0.31 |

A value's bar is the root of the sum of the squares of its changes, and at least one in the last place that is printed.

### The polymorph's values

| At 300 K | Value | Error bar | The bar covers | Spread among orderings |
| --- | --- | --- | --- | --- |
| Volume expansion, first order (10⁻⁶/K) | 22.4 | ±4.8 | supercell, mesh and strain; the two theories | 0.9 |
| Grüneisen parameter, αBV/Cv | 1.18 | ±0.25 | supercell, mesh and strain; the two theories | 0.09 |
| Cp (J/(K mol of atoms)) | 20.02 | ±0.07 | supercell, mesh and strain; the expansion's bar | 0.01 |
| Vibrational entropy (J/(K mol of atoms)) | 20.68 | ±0.01 | supercell, mesh and strain | 0.03 |
| Static bulk modulus (GPa) | 137.6 | ±0.7 | supercell, mesh and strain | 4.1 |
| Cp (J/(g K)) | 0.472 | ±0.002 | supercell, mesh and strain; the expansion's bar | 0.000 |
| Debye temperature of the hot limit, from the mean square frequency (K) | 712 | not calculated | nothing | 1 |

The linear expansion of ordering F2-68 at 300 K, to first order and in 10⁻⁶/K, is:

| Run | Along a | Along b | Along c | Least principal value | Middle | Greatest |
| --- | --- | --- | --- | --- | --- | --- |
| Main | 10.2 | 7.1 | 4.6 | 4.2 | 5.6 | 11.7 |
| Repeated with other settings | 11.4 | 7.2 | 1.8 | 1.1 | 5.3 | 13.2 |

As a test, six supercells were drawn from the harmonic phonons' own distribution of displacements, with zero-point motion. This is the rms force that the harmonic constants miss in them, as a share of the whole, at the first of 100, 300 and 600 K where it passes 40%. The test's supercell is smaller than the phonons', and has harmonic constants of its own. A large share need not shift an element's mean frequency much.

| T (K) | All atoms of ordering F2-68 | O | K | Nb | Ta | Ru |
| --- | --- | --- | --- | --- | --- | --- |
| 300 | 33% | 29% | 22% | 41% | 44% | 28% |
| 600 | 45% | 43% | 31% | 56% | 53% | 35% |

| T (K) | All atoms of ordering F2-1 | O | K | Nb | Ru | Ta |
| --- | --- | --- | --- | --- | --- | --- |
| 300 | 30% | 26% | 22% | 33% | 26% | 45% |

Each error bar is the weighted mean of the orderings' own. No bar covers anharmonicity beyond the quasi-harmonic level or the functional's error. Even at 100 K the two routes give 11.7 and 7.0 × 10⁻⁶/K for ordering F2-68, so their difference may be partly numerical. The potential has no spins, so magnetic order, its heat capacity and its coupling to the lattice are left out. In ordering F2-68 45% of the rms force at 600 K isn't harmonic, so its values at that temperature and above are rough. For Ta in ordering F2-68 44% of the rms force isn't harmonic at 300 K, so that element's motion is rough from there. For Ta in ordering F2-1 45% of the rms force isn't harmonic at 300 K, so that element's motion is rough from there. No separate long-range electric term is added to the phonons, so the splitting of longitudinal from transverse optical modes is missing at Γ and rough near it. Values above room temperature assume that the phase survives.

## Thermal conductivity of the lattice of polymorph F2

The phonons here are calculated in the learned interatomic potential that was used for the structure search.

Phonons carry heat in two ways. Each mode travels as a particle until it is scattered, which gives κ = Σ c·v·v·τ/V from its heat capacity c, group velocity v and lifetime τ. Where branches lie closer together than their widths, heat also passes between them like a wave. That second part, the coherence, comes from the terms of the Green–Kubo formula that join two different branches at one wave vector, each weighted by a Lorentzian of their difference in frequency with the sum of their widths. It is negligible in simple crystals, but its share grows with temperature, and it can dominate in large or soft cells. Both need the modes' widths, and so the cubic part of the energy.

Polymorph F2 is an ensemble of orderings. The values are for ordering F2-68 (P1, 60 atoms) and ordering F2-1 (P1, 60 atoms), which stand for 46% and 45% of its weight at 300 K, each for itself and for any uncalculated orderings that are assigned to it. Its values are their averages with those weights, scaled to add up to one, at every temperature, and a spread is their weighted standard deviation. Each is a periodic ordering, so disorder within a crystal isn't included.

### Ordering F2-68

The structure (60 atoms in the primitive cell) is at rest in the potential, and its harmonic constants come from a supercell of 3420 atoms.

#### How anharmonic it is

Six supercells were drawn at each temperature from the harmonic phonons' own distribution of displacements, with zero-point motion and without modes under 0.3 THz. The measure is the rms of the force that the harmonic constants miss, over the rms of the whole force. The test's supercell is smaller than the phonons', and has harmonic constants of its own. Perturbation theory is taken here to be rough where that passes 0.4.

| T (K) | All atoms | O | K | Nb | Ta | Ru |
| --- | --- | --- | --- | --- | --- | --- |
| 100 | 0.214 | 0.180 | 0.155 | 0.285 | 0.304 | 0.216 |
| 300 | 0.327 | 0.294 | 0.215 | 0.406 | 0.440 | 0.276 |
| 600 | 0.450 | 0.427 | 0.310 | 0.556 | 0.527 | 0.354 |

#### Third-order force constants

Each atom of the primitive cell was moved by ±0.03 Å along each axis, together with each atom within 4.70 Å of it, in a supercell of 240 atoms. That took 69,048 supercells. From the force F on a third atom, Φ = −[F(+,+) − F(+,−) − F(−,+) + F(−,−)]/(4h²), where h is the step. The constants were kept for the 29,304 ordered sets of three atoms, the first in the primitive cell, that all lie within that range of one another. They should not depend on the order of the three, and averaging over the orders changed them by 0.39%. They should also sum to zero over any one atom, since moving the whole crystal costs nothing. The cut-off breaks that rule slightly, and restoring it changed them by 4.70%.

#### Widths

A mode decays into two others, or merges with one, at a rate given by the golden rule, and its width is that rate over 2π. The sum runs over a mesh of 60 wave vectors, of which 31 are distinct, with tetrahedra for the conservation of energy. Natural isotopes add a width that doesn't depend on temperature. Widths here are full widths in THz, and a lifetime is τ = 1/(2π × width). These are the optical modes at Γ. The rule fails for a mode that is wider than its frequency, and overstates the isotopes' width in a flat branch. No separate long-range electric term is added to the phonons, so the splitting of longitudinal from transverse optical modes is missing at Γ and rough near it.

| Mode | THz | Width at 100 K | 300 K | 600 K | From isotopes | Lifetime at 300 K (ps) |
| --- | --- | --- | --- | --- | --- | --- |
| 4 | 1.50 | 0.0368 | 0.1494 | 0.3124 | 0.0000 | 1.07 |
| 5 | 2.00 | 0.0673 | 0.2943 | 0.6278 | 0.0000 | 0.541 |
| 6 | 2.16 | 0.0113 | 0.0510 | 0.1079 | 0.0000 | 3.12 |
| 7 | 2.42 | 0.0198 | 0.0876 | 0.1853 | 0.0001 | 1.81 |
| 8 | 2.60 | 0.0447 | 0.1914 | 0.4045 | 0.0000 | 0.831 |
| 9 | 2.83 | 0.0392 | 0.1764 | 0.3781 | 0.0001 | 0.902 |
| 10 | 2.97 | 0.0154 | 0.0737 | 0.1614 | 0.0002 | 2.15 |
| 11 | 3.20 | 0.0488 | 0.1968 | 0.4144 | 0.0001 | 0.809 |
| 12 | 3.46 | 0.0223 | 0.1001 | 0.2180 | 0.0003 | 1.58 |
| 13 | 3.57 | 0.0568 | 0.2374 | 0.5075 | 0.0003 | 0.669 |
| 14 | 3.70 | 0.0358 | 0.1458 | 0.3094 | 0.0006 | 1.09 |
| 15 | 3.72 | 0.0291 | 0.1219 | 0.2608 | 0.0007 | 1.30 |
| 16 | 3.77 | 0.0276 | 0.1091 | 0.2289 | 0.0009 | 1.45 |
| 17 | 3.83 | 0.0287 | 0.1183 | 0.2493 | 0.0009 | 1.34 |
| 18 | 3.99 | 0.0267 | 0.1083 | 0.2282 | 0.0034 | 1.43 |
| 19 | 4.01 | 0.0292 | 0.1214 | 0.2567 | 0.0036 | 1.27 |
| 20 | 4.04 | 0.0177 | 0.0788 | 0.1678 | 0.0024 | 1.96 |
| 21 | 4.08 | 0.0216 | 0.0921 | 0.1954 | 0.0019 | 1.69 |
| 22 | 4.19 | 0.0297 | 0.1120 | 0.2327 | 0.0022 | 1.39 |
| 23 | 4.30 | 0.0294 | 0.1161 | 0.2433 | 0.0014 | 1.35 |
| 24 | 4.42 | 0.0266 | 0.1059 | 0.2224 | 0.0006 | 1.49 |
| 25 | 4.44 | 0.0263 | 0.1054 | 0.2210 | 0.0018 | 1.48 |
| 26 | 4.50 | 0.0829 | 0.2920 | 0.6022 | 0.0011 | 0.543 |
| 27 | 4.53 | 0.0254 | 0.1041 | 0.2194 | 0.0017 | 1.50 |
| 28 | 4.60 | 0.0475 | 0.1783 | 0.3730 | 0.0030 | 0.878 |
| 29 | 4.63 | 0.1066 | 0.3683 | 0.7594 | 0.0011 | 0.431 |
| 30 | 4.65 | 0.0267 | 0.1066 | 0.2244 | 0.0034 | 1.45 |
| 31 | 4.70 | 0.0612 | 0.2238 | 0.4653 | 0.0008 | 0.709 |
| 32 | 4.76 | 0.0204 | 0.0870 | 0.1856 | 0.0023 | 1.78 |
| 33 | 4.87 | 0.0386 | 0.1443 | 0.3000 | 0.0018 | 1.09 |
| 34 | 4.91 | 0.0486 | 0.1809 | 0.3769 | 0.0026 | 0.867 |
| 35 | 4.96 | 0.0500 | 0.1782 | 0.3684 | 0.0030 | 0.879 |
| 36 | 4.97 | 0.0270 | 0.1024 | 0.2144 | 0.0032 | 1.51 |
| 37 | 5.01 | 0.0409 | 0.1495 | 0.3104 | 0.0038 | 1.04 |
| 38 | 5.05 | 0.0226 | 0.0920 | 0.1944 | 0.0035 | 1.67 |
| 39 | 5.10 | 0.0296 | 0.1153 | 0.2424 | 0.0030 | 1.34 |
| 40 | 5.12 | 0.0321 | 0.1194 | 0.2485 | 0.0039 | 1.29 |
| 41 | 5.16 | 0.0194 | 0.0797 | 0.1681 | 0.0055 | 1.87 |
| 42 | 5.23 | 0.0314 | 0.1200 | 0.2507 | 0.0048 | 1.27 |
| 43 | 5.27 | 0.0265 | 0.1026 | 0.2152 | 0.0040 | 1.49 |
| 44 | 5.31 | 0.0179 | 0.0750 | 0.1593 | 0.0051 | 1.99 |
| 45 | 5.40 | 0.0542 | 0.1918 | 0.3972 | 0.0026 | 0.819 |
| 46 | 5.47 | 0.0390 | 0.1411 | 0.2946 | 0.0026 | 1.11 |
| 47 | 5.51 | 0.0202 | 0.0858 | 0.1820 | 0.0026 | 1.80 |
| 48 | 5.54 | 0.0619 | 0.2125 | 0.4384 | 0.0020 | 0.742 |
| 49 | 5.61 | 0.0273 | 0.1055 | 0.2210 | 0.0019 | 1.48 |
| 50 | 5.64 | 0.0256 | 0.0968 | 0.2029 | 0.0017 | 1.61 |
| 51 | 5.69 | 0.0347 | 0.1291 | 0.2697 | 0.0014 | 1.22 |
| 52 | 5.71 | 0.0314 | 0.1151 | 0.2399 | 0.0012 | 1.37 |
| 53 | 5.74 | 0.0357 | 0.1282 | 0.2666 | 0.0027 | 1.22 |
| 54 | 5.83 | 0.0294 | 0.1115 | 0.2333 | 0.0018 | 1.40 |
| 55 | 5.88 | 0.0388 | 0.1452 | 0.3048 | 0.0009 | 1.09 |
| 56 | 5.91 | 0.0337 | 0.1311 | 0.2750 | 0.0006 | 1.21 |
| 57 | 5.98 | 0.0343 | 0.1316 | 0.2764 | 0.0008 | 1.20 |
| 58 | 6.02 | 0.0270 | 0.1060 | 0.2238 | 0.0012 | 1.48 |
| 59 | 6.04 | 0.0340 | 0.1231 | 0.2566 | 0.0012 | 1.28 |
| 60 | 6.08 | 0.0430 | 0.1498 | 0.3106 | 0.0024 | 1.05 |
| 61 | 6.10 | 0.0425 | 0.1522 | 0.3170 | 0.0024 | 1.03 |
| 62 | 6.22 | 0.0243 | 0.0938 | 0.1978 | 0.0053 | 1.61 |
| 63 | 6.24 | 0.0320 | 0.1205 | 0.2534 | 0.0037 | 1.28 |
| 64 | 6.25 | 0.0479 | 0.1757 | 0.3675 | 0.0028 | 0.892 |
| 65 | 6.36 | 0.0396 | 0.1490 | 0.3134 | 0.0023 | 1.05 |
| 66 | 6.48 | 0.0402 | 0.1474 | 0.3111 | 0.0017 | 1.07 |
| 67 | 6.53 | 0.0375 | 0.1363 | 0.2862 | 0.0010 | 1.16 |
| 68 | 6.53 | 0.0376 | 0.1424 | 0.3020 | 0.0013 | 1.11 |
| 69 | 6.59 | 0.0320 | 0.1246 | 0.2630 | 0.0005 | 1.27 |
| 70 | 6.66 | 0.0493 | 0.1743 | 0.3662 | 0.0008 | 0.909 |
| 71 | 6.73 | 0.0519 | 0.1780 | 0.3704 | 0.0009 | 0.890 |
| 72 | 6.76 | 0.0460 | 0.1631 | 0.3402 | 0.0009 | 0.971 |
| 73 | 6.82 | 0.0318 | 0.1208 | 0.2559 | 0.0008 | 1.31 |
| 74 | 6.88 | 0.0349 | 0.1376 | 0.2936 | 0.0006 | 1.15 |
| 75 | 7.02 | 0.0406 | 0.1476 | 0.3106 | 0.0007 | 1.07 |
| 76 | 7.16 | 0.0601 | 0.2075 | 0.4375 | 0.0007 | 0.764 |
| 77 | 7.29 | 0.0479 | 0.1736 | 0.3678 | 0.0007 | 0.913 |
| 78 | 7.45 | 0.0685 | 0.2443 | 0.5196 | 0.0005 | 0.650 |
| 79 | 7.54 | 0.0754 | 0.2548 | 0.5344 | 0.0005 | 0.624 |
| 80 | 7.62 | 0.0701 | 0.2415 | 0.5110 | 0.0005 | 0.658 |
| 81 | 7.69 | 0.0654 | 0.2286 | 0.4830 | 0.0004 | 0.695 |
| 82 | 7.73 | 0.0639 | 0.2223 | 0.4722 | 0.0009 | 0.713 |
| 83 | 7.88 | 0.0849 | 0.2881 | 0.6064 | 0.0004 | 0.552 |
| 84 | 7.91 | 0.0806 | 0.2740 | 0.5768 | 0.0008 | 0.579 |
| 85 | 7.96 | 0.0649 | 0.2165 | 0.4519 | 0.0010 | 0.732 |
| 86 | 8.00 | 0.0695 | 0.2255 | 0.4700 | 0.0006 | 0.704 |
| 87 | 8.08 | 0.1066 | 0.3494 | 0.7313 | 0.0008 | 0.454 |
| 88 | 8.27 | 0.0591 | 0.2000 | 0.4215 | 0.0008 | 0.792 |
| 89 | 8.37 | 0.0727 | 0.2354 | 0.4923 | 0.0006 | 0.674 |
| 90 | 8.42 | 0.0782 | 0.2606 | 0.5490 | 0.0006 | 0.609 |
| 91 | 8.44 | 0.0910 | 0.3056 | 0.6448 | 0.0007 | 0.520 |
| 92 | 8.57 | 0.0714 | 0.2441 | 0.5167 | 0.0012 | 0.649 |
| 93 | 8.60 | 0.0931 | 0.3074 | 0.6452 | 0.0005 | 0.517 |
| 94 | 8.78 | 0.0941 | 0.3015 | 0.6318 | 0.0012 | 0.526 |
| 95 | 8.79 | 0.0786 | 0.2406 | 0.4972 | 0.0007 | 0.659 |
| 96 | 8.89 | 0.1140 | 0.3640 | 0.7594 | 0.0005 | 0.437 |
| 97 | 8.99 | 0.0963 | 0.3106 | 0.6520 | 0.0012 | 0.510 |
| 98 | 9.06 | 0.0756 | 0.2284 | 0.4726 | 0.0003 | 0.696 |
| 99 | 9.08 | 0.0766 | 0.2492 | 0.5241 | 0.0006 | 0.637 |
| 100 | 9.13 | 0.0802 | 0.2427 | 0.5027 | 0.0006 | 0.654 |
| 101 | 9.33 | 0.0830 | 0.2865 | 0.6115 | 0.0012 | 0.553 |
| 102 | 9.40 | 0.0746 | 0.2475 | 0.5235 | 0.0010 | 0.641 |
| 103 | 9.57 | 0.1117 | 0.3540 | 0.7397 | 0.0014 | 0.448 |
| 104 | 9.58 | 0.0834 | 0.2902 | 0.6218 | 0.0012 | 0.546 |
| 105 | 9.74 | 0.0725 | 0.2282 | 0.4778 | 0.0024 | 0.690 |
| 106 | 9.85 | 0.0986 | 0.2714 | 0.5518 | 0.0012 | 0.584 |
| 107 | 9.94 | 0.1034 | 0.3009 | 0.6168 | 0.0011 | 0.527 |
| 108 | 9.99 | 0.0822 | 0.2303 | 0.4718 | 0.0008 | 0.689 |
| 109 | 10.04 | 0.0950 | 0.2932 | 0.6131 | 0.0014 | 0.540 |
| 110 | 10.12 | 0.1112 | 0.3154 | 0.6447 | 0.0006 | 0.504 |
| 111 | 10.20 | 0.1111 | 0.2976 | 0.6012 | 0.0011 | 0.533 |
| 112 | 10.26 | 0.1060 | 0.2853 | 0.5774 | 0.0011 | 0.556 |
| 113 | 10.35 | 0.1212 | 0.3613 | 0.7458 | 0.0009 | 0.439 |
| 114 | 10.50 | 0.1211 | 0.3665 | 0.7626 | 0.0006 | 0.434 |
| 115 | 10.63 | 0.1254 | 0.3583 | 0.7353 | 0.0008 | 0.443 |
| 116 | 10.90 | 0.1059 | 0.2928 | 0.5972 | 0.0014 | 0.541 |
| 117 | 10.98 | 0.1040 | 0.3057 | 0.6294 | 0.0012 | 0.519 |
| 118 | 11.06 | 0.0962 | 0.2727 | 0.5580 | 0.0008 | 0.582 |
| 119 | 11.14 | 0.0963 | 0.2677 | 0.5478 | 0.0009 | 0.593 |
| 120 | 11.25 | 0.0924 | 0.2558 | 0.5244 | 0.0011 | 0.620 |
| 121 | 11.37 | 0.0845 | 0.2420 | 0.4970 | 0.0017 | 0.653 |
| 122 | 11.51 | 0.0929 | 0.2525 | 0.5111 | 0.0011 | 0.627 |
| 123 | 11.65 | 0.0909 | 0.2524 | 0.5149 | 0.0008 | 0.629 |
| 124 | 11.83 | 0.0882 | 0.2223 | 0.4438 | 0.0011 | 0.712 |
| 125 | 11.92 | 0.0885 | 0.2308 | 0.4638 | 0.0012 | 0.686 |
| 126 | 12.00 | 0.0825 | 0.2277 | 0.4630 | 0.0013 | 0.695 |
| 127 | 12.14 | 0.1233 | 0.3305 | 0.6662 | 0.0017 | 0.479 |
| 128 | 12.31 | 0.1054 | 0.2952 | 0.5978 | 0.0014 | 0.537 |
| 129 | 12.40 | 0.0754 | 0.1985 | 0.4001 | 0.0009 | 0.798 |
| 130 | 12.56 | 0.0813 | 0.2243 | 0.4559 | 0.0001 | 0.709 |
| 131 | 12.60 | 0.0847 | 0.2306 | 0.4665 | 0.0001 | 0.690 |
| 132 | 12.69 | 0.0853 | 0.2448 | 0.4983 | 0.0008 | 0.648 |
| 133 | 12.88 | 0.1339 | 0.3527 | 0.7057 | 0.0015 | 0.449 |
| 134 | 12.96 | 0.1046 | 0.2852 | 0.5758 | 0.0005 | 0.557 |
| 135 | 13.12 | 0.1061 | 0.2772 | 0.5538 | 0.0000 | 0.574 |
| 136 | 13.13 | 0.0933 | 0.2453 | 0.4910 | 0.0000 | 0.649 |
| 137 | 13.26 | 0.0922 | 0.2493 | 0.5006 | 0.0032 | 0.630 |
| 138 | 13.47 | 0.1258 | 0.3619 | 0.7350 | 0.0012 | 0.438 |
| 139 | 13.54 | 0.1517 | 0.4521 | 0.9279 | 0.0060 | 0.347 |
| 140 | 13.90 | 0.1825 | 0.5133 | 1.0396 | 0.0038 | 0.308 |
| 141 | 14.07 | 0.1895 | 0.5495 | 1.1187 | 0.0004 | 0.289 |
| 142 | 14.20 | 0.2976 | 0.8120 | 1.6343 | 0.0000 | 0.196 |
| 143 | 14.70 | 0.4642 | 1.2591 | 2.5266 | 0.0010 | 0.126 |
| 144 | 14.84 | 0.1453 | 0.3536 | 0.6970 | 0.0143 | 0.433 |
| 145 | 14.96 | 0.4834 | 1.2469 | 2.4802 | 0.0010 | 0.128 |
| 146 | 15.36 | 0.2615 | 0.6446 | 1.2739 | 0.0026 | 0.246 |
| 147 | 15.41 | 0.2104 | 0.5179 | 1.0330 | 0.0045 | 0.305 |
| 148 | 15.43 | 0.3576 | 0.8301 | 1.6258 | 0.0019 | 0.191 |
| 149 | 15.55 | 0.2493 | 0.5697 | 1.1105 | 0.0036 | 0.278 |
| 150 | 15.84 | 0.5038 | 1.2022 | 2.3578 | 0.0038 | 0.132 |
| 151 | 15.98 | 0.4385 | 0.9992 | 1.9424 | 0.0023 | 0.159 |
| 152 | 16.08 | 0.3473 | 0.7732 | 1.5053 | 0.0029 | 0.205 |
| 153 | 16.24 | 0.4322 | 1.0225 | 2.0009 | 0.0037 | 0.155 |
| 154 | 16.43 | 0.3079 | 0.7270 | 1.4393 | 0.0031 | 0.218 |
| 155 | 16.57 | 0.4383 | 0.9296 | 1.7950 | 0.0037 | 0.171 |
| 156 | 16.63 | 0.3620 | 0.7929 | 1.5357 | 0.0035 | 0.200 |
| 157 | 16.69 | 0.4349 | 0.9445 | 1.8203 | 0.0025 | 0.168 |
| 158 | 16.84 | 0.3982 | 0.8458 | 1.6237 | 0.0048 | 0.187 |
| 159 | 16.99 | 0.4191 | 0.8902 | 1.7214 | 0.0003 | 0.179 |
| 160 | 17.23 | 0.3896 | 0.8123 | 1.5715 | 0.0040 | 0.195 |
| 161 | 17.40 | 0.4127 | 0.8745 | 1.6775 | 0.0038 | 0.181 |
| 162 | 17.49 | 0.4219 | 0.8719 | 1.6705 | 0.0071 | 0.181 |
| 163 | 17.58 | 0.3776 | 0.7939 | 1.5372 | 0.0052 | 0.199 |
| 164 | 17.67 | 0.4602 | 1.0214 | 1.9950 | 0.0024 | 0.155 |
| 165 | 17.82 | 0.3888 | 0.8078 | 1.5578 | 0.0033 | 0.196 |
| 166 | 18.12 | 0.6191 | 1.2958 | 2.4883 | 0.0078 | 0.122 |
| 167 | 18.29 | 0.4625 | 0.9742 | 1.8613 | 0.0018 | 0.163 |
| 168 | 18.42 | 0.4083 | 0.8615 | 1.6473 | 0.0021 | 0.184 |
| 169 | 18.73 | 0.4872 | 1.0529 | 2.0245 | 0.0000 | 0.151 |
| 170 | 19.57 | 0.4464 | 0.9061 | 1.7158 | 0.0016 | 0.175 |
| 171 | 21.39 | 0.6087 | 1.1614 | 2.1622 | 0.0113 | 0.136 |
| 172 | 21.46 | 0.5387 | 0.9956 | 1.8382 | 0.0000 | 0.160 |
| 173 | 24.66 | 0.6105 | 0.9430 | 1.6376 | 0.0000 | 0.169 |
| 174 | 25.15 | 0.7075 | 1.0985 | 1.9033 | 0.0000 | 0.145 |
| 175 | 25.48 | 0.6008 | 0.8702 | 1.4777 | 0.0046 | 0.182 |
| 176 | 26.27 | 0.3972 | 0.5511 | 0.9203 | 0.0080 | 0.285 |
| 177 | 26.93 | 0.3273 | 0.4428 | 0.7311 | 0.0041 | 0.356 |
| 178 | 27.08 | 0.3762 | 0.5062 | 0.8335 | 0.0089 | 0.309 |
| 179 | 27.26 | 0.3289 | 0.4497 | 0.7442 | 0.0123 | 0.344 |
| 180 | 27.66 | 0.2379 | 0.3381 | 0.5658 | 0.0000 | 0.471 |

Over the whole mesh at 300 K, with the branches numbered by frequency and the means weighted by heat capacity:

| Branch | Mean THz | Heat capacity (kJ/(m³ K)) | Mean speed (km/s) | Mean width (THz) | Particle conductivity (mW/(m K)) |
| --- | --- | --- | --- | --- | --- |
| 1 | 1.53 | 17.8 | 2.182 | 0.1245 | 95.4 |
| 2 | 1.76 | 17.8 | 2.202 | 0.1415 | 95.4 |
| 3 | 2.07 | 17.8 | 1.829 | 0.1420 | 75.8 |
| 4 | 2.24 | 18.0 | 1.695 | 0.1303 | 52.4 |
| 5 | 2.41 | 18.0 | 1.138 | 0.1531 | 16.5 |
| 6 | 2.55 | 18.0 | 1.167 | 0.1175 | 23.2 |
| 7 | 2.68 | 17.9 | 1.318 | 0.1254 | 24.5 |
| 8 | 2.85 | 17.9 | 1.345 | 0.1333 | 16.6 |
| 9 | 3.03 | 17.9 | 1.360 | 0.1450 | 18.8 |
| 10 | 3.18 | 17.8 | 1.131 | 0.1233 | 15.3 |
| 11 | 3.31 | 17.8 | 1.557 | 0.1313 | 26.5 |
| 12 | 3.48 | 17.8 | 1.123 | 0.1393 | 13.8 |
| 13 | 3.61 | 17.7 | 0.645 | 0.1387 | 3.9 |
| 14 | 3.74 | 17.7 | 0.533 | 0.1191 | 3.0 |
| 15 | 3.82 | 17.7 | 0.583 | 0.1157 | 4.5 |
| 16 | 3.89 | 17.7 | 0.486 | 0.1059 | 3.1 |
| 17 | 3.94 | 17.6 | 0.337 | 0.0965 | 1.5 |
| 18 | 4.00 | 17.6 | 0.411 | 0.0986 | 2.2 |
| 19 | 4.05 | 17.6 | 0.484 | 0.1034 | 2.8 |
| 20 | 4.11 | 17.6 | 0.470 | 0.1032 | 2.7 |
| 21 | 4.17 | 17.6 | 0.473 | 0.1095 | 2.4 |
| 22 | 4.24 | 17.5 | 0.417 | 0.1142 | 1.9 |
| 23 | 4.30 | 17.5 | 0.404 | 0.1199 | 1.6 |
| 24 | 4.37 | 17.5 | 0.463 | 0.1287 | 2.0 |
| 25 | 4.44 | 17.5 | 0.391 | 0.1316 | 1.5 |
| 26 | 4.50 | 17.5 | 0.461 | 0.1311 | 2.3 |
| 27 | 4.57 | 17.4 | 0.422 | 0.1302 | 1.6 |
| 28 | 4.62 | 17.4 | 0.414 | 0.1346 | 1.7 |
| 29 | 4.66 | 17.4 | 0.369 | 0.1413 | 1.3 |
| 30 | 4.71 | 17.4 | 0.471 | 0.1250 | 2.6 |
| 31 | 4.77 | 17.4 | 0.440 | 0.1380 | 1.9 |
| 32 | 4.81 | 17.4 | 0.387 | 0.1344 | 1.5 |
| 33 | 4.86 | 17.3 | 0.411 | 0.1178 | 1.7 |
| 34 | 4.90 | 17.3 | 0.472 | 0.1163 | 2.4 |
| 35 | 4.95 | 17.3 | 0.388 | 0.1261 | 1.5 |
| 36 | 4.99 | 17.3 | 0.314 | 0.1133 | 1.0 |
| 37 | 5.04 | 17.3 | 0.323 | 0.1087 | 1.2 |
| 38 | 5.07 | 17.3 | 0.345 | 0.1028 | 1.4 |
| 39 | 5.11 | 17.2 | 0.311 | 0.0992 | 1.1 |
| 40 | 5.15 | 17.2 | 0.330 | 0.1027 | 1.3 |
| 41 | 5.18 | 17.2 | 0.294 | 0.0980 | 0.9 |
| 42 | 5.22 | 17.2 | 0.342 | 0.0991 | 1.6 |
| 43 | 5.26 | 17.2 | 0.343 | 0.0984 | 1.4 |
| 44 | 5.30 | 17.2 | 0.375 | 0.0988 | 1.6 |
| 45 | 5.35 | 17.2 | 0.379 | 0.1027 | 1.6 |
| 46 | 5.40 | 17.1 | 0.403 | 0.0979 | 1.9 |
| 47 | 5.44 | 17.1 | 0.384 | 0.1014 | 1.8 |
| 48 | 5.49 | 17.1 | 0.349 | 0.1064 | 1.3 |
| 49 | 5.54 | 17.1 | 0.436 | 0.1015 | 2.2 |
| 50 | 5.60 | 17.1 | 0.508 | 0.1130 | 3.1 |
| 51 | 5.64 | 17.0 | 0.540 | 0.1224 | 3.0 |
| 52 | 5.70 | 17.0 | 0.513 | 0.1282 | 2.4 |
| 53 | 5.75 | 17.0 | 0.486 | 0.1272 | 2.7 |
| 54 | 5.82 | 17.0 | 0.585 | 0.1294 | 3.4 |
| 55 | 5.87 | 16.9 | 0.553 | 0.1403 | 2.6 |
| 56 | 5.94 | 16.9 | 0.472 | 0.1418 | 1.7 |
| 57 | 6.00 | 16.9 | 0.529 | 0.1385 | 2.6 |
| 58 | 6.07 | 16.9 | 0.459 | 0.1423 | 2.0 |
| 59 | 6.12 | 16.8 | 0.460 | 0.1525 | 1.8 |
| 60 | 6.16 | 16.8 | 0.454 | 0.1449 | 1.7 |
| 61 | 6.22 | 16.8 | 0.562 | 0.1329 | 2.7 |
| 62 | 6.26 | 16.8 | 0.551 | 0.1456 | 2.8 |
| 63 | 6.32 | 16.8 | 0.592 | 0.1490 | 3.2 |
| 64 | 6.36 | 16.7 | 0.560 | 0.1630 | 2.2 |
| 65 | 6.42 | 16.7 | 0.604 | 0.1928 | 2.5 |
| 66 | 6.49 | 16.7 | 0.460 | 0.1885 | 1.3 |
| 67 | 6.55 | 16.6 | 0.623 | 0.1950 | 2.2 |
| 68 | 6.61 | 16.6 | 0.596 | 0.2046 | 2.0 |
| 69 | 6.68 | 16.6 | 0.532 | 0.2016 | 1.6 |
| 70 | 6.74 | 16.6 | 0.582 | 0.1989 | 2.1 |
| 71 | 6.80 | 16.5 | 0.646 | 0.2110 | 2.2 |
| 72 | 6.87 | 16.5 | 0.659 | 0.2143 | 2.2 |
| 73 | 6.94 | 16.5 | 0.568 | 0.2081 | 1.5 |
| 74 | 7.01 | 16.4 | 0.671 | 0.2243 | 2.1 |
| 75 | 7.09 | 16.4 | 0.722 | 0.2357 | 2.3 |
| 76 | 7.16 | 16.4 | 0.746 | 0.2367 | 2.5 |
| 77 | 7.24 | 16.3 | 0.771 | 0.2531 | 2.7 |
| 78 | 7.32 | 16.3 | 0.739 | 0.2336 | 2.5 |
| 79 | 7.39 | 16.2 | 0.763 | 0.2388 | 2.6 |
| 80 | 7.47 | 16.2 | 0.722 | 0.2535 | 2.2 |
| 81 | 7.56 | 16.2 | 0.628 | 0.2421 | 2.1 |
| 82 | 7.64 | 16.1 | 0.665 | 0.2320 | 2.3 |
| 83 | 7.72 | 16.1 | 0.596 | 0.2555 | 1.6 |
| 84 | 7.81 | 16.0 | 0.591 | 0.2554 | 1.4 |
| 85 | 7.90 | 16.0 | 0.643 | 0.2514 | 1.7 |
| 86 | 7.99 | 15.9 | 0.663 | 0.2720 | 1.8 |
| 87 | 8.07 | 15.9 | 0.708 | 0.2699 | 2.0 |
| 88 | 8.16 | 15.8 | 0.631 | 0.2804 | 1.4 |
| 89 | 8.23 | 15.8 | 0.565 | 0.2681 | 1.1 |
| 90 | 8.31 | 15.8 | 0.547 | 0.2633 | 1.1 |
| 91 | 8.40 | 15.7 | 0.599 | 0.2677 | 1.5 |
| 92 | 8.48 | 15.7 | 0.495 | 0.2629 | 1.1 |
| 93 | 8.57 | 15.6 | 0.587 | 0.2668 | 1.3 |
| 94 | 8.66 | 15.6 | 0.637 | 0.2834 | 1.5 |
| 95 | 8.75 | 15.5 | 0.703 | 0.2842 | 1.8 |
| 96 | 8.83 | 15.5 | 0.613 | 0.2803 | 1.3 |
| 97 | 8.94 | 15.4 | 0.709 | 0.2845 | 1.8 |
| 98 | 9.04 | 15.4 | 0.673 | 0.2922 | 1.6 |
| 99 | 9.15 | 15.3 | 0.575 | 0.2761 | 1.2 |
| 100 | 9.26 | 15.2 | 0.616 | 0.2723 | 1.4 |
| 101 | 9.35 | 15.2 | 0.627 | 0.2676 | 1.4 |
| 102 | 9.45 | 15.1 | 0.493 | 0.2600 | 0.9 |
| 103 | 9.55 | 15.1 | 0.541 | 0.2635 | 1.1 |
| 104 | 9.64 | 15.0 | 0.451 | 0.2553 | 0.9 |
| 105 | 9.72 | 15.0 | 0.523 | 0.2663 | 1.0 |
| 106 | 9.81 | 14.9 | 0.537 | 0.2696 | 1.1 |
| 107 | 9.90 | 14.9 | 0.507 | 0.2784 | 0.9 |
| 108 | 9.98 | 14.8 | 0.613 | 0.2766 | 1.4 |
| 109 | 10.10 | 14.7 | 0.662 | 0.2879 | 1.5 |
| 110 | 10.18 | 14.7 | 0.718 | 0.2956 | 1.7 |
| 111 | 10.27 | 14.6 | 0.620 | 0.2873 | 1.4 |
| 112 | 10.35 | 14.6 | 0.827 | 0.2910 | 2.2 |
| 113 | 10.46 | 14.5 | 0.760 | 0.2819 | 1.9 |
| 114 | 10.57 | 14.4 | 0.824 | 0.2894 | 2.2 |
| 115 | 10.72 | 14.3 | 0.716 | 0.3001 | 2.0 |
| 116 | 10.84 | 14.3 | 0.684 | 0.2965 | 1.6 |
| 117 | 10.95 | 14.2 | 0.464 | 0.3303 | 0.6 |
| 118 | 11.06 | 14.1 | 0.692 | 0.3027 | 1.5 |
| 119 | 11.20 | 14.0 | 0.657 | 0.2845 | 1.4 |
| 120 | 11.31 | 14.0 | 0.618 | 0.2876 | 1.3 |
| 121 | 11.43 | 13.9 | 0.647 | 0.2636 | 1.5 |
| 122 | 11.55 | 13.8 | 0.641 | 0.2588 | 1.4 |
| 123 | 11.67 | 13.7 | 0.695 | 0.2677 | 1.7 |
| 124 | 11.82 | 13.6 | 0.446 | 0.2492 | 0.7 |
| 125 | 11.93 | 13.6 | 0.532 | 0.2456 | 1.1 |
| 126 | 12.03 | 13.5 | 0.523 | 0.2543 | 1.0 |
| 127 | 12.13 | 13.4 | 0.537 | 0.2547 | 1.2 |
| 128 | 12.23 | 13.4 | 0.562 | 0.2329 | 1.3 |
| 129 | 12.31 | 13.3 | 0.580 | 0.2220 | 1.5 |
| 130 | 12.44 | 13.2 | 0.563 | 0.2174 | 1.3 |
| 131 | 12.72 | 13.1 | 0.458 | 0.2459 | 0.9 |
| 132 | 12.81 | 13.0 | 0.349 | 0.2897 | 0.4 |
| 133 | 12.92 | 12.9 | 0.328 | 0.3154 | 0.3 |
| 134 | 13.00 | 12.9 | 0.230 | 0.2860 | 0.2 |
| 135 | 13.07 | 12.8 | 0.239 | 0.2895 | 0.2 |
| 136 | 13.17 | 12.8 | 0.186 | 0.3489 | 0.1 |
| 137 | 13.26 | 12.7 | 0.311 | 0.3201 | 0.3 |
| 138 | 13.51 | 12.5 | 0.546 | 0.4552 | 0.6 |
| 139 | 13.62 | 12.5 | 0.375 | 0.4749 | 0.2 |
| 140 | 13.83 | 12.3 | 0.461 | 0.6000 | 0.3 |
| 141 | 14.03 | 12.2 | 0.260 | 0.6104 | 0.1 |
| 142 | 14.32 | 12.0 | 0.457 | 0.9551 | 0.2 |
| 143 | 14.60 | 11.8 | 0.503 | 1.3796 | 0.1 |
| 144 | 14.83 | 11.6 | 0.545 | 0.7494 | 0.3 |
| 145 | 15.01 | 11.5 | 0.485 | 0.5877 | 0.3 |
| 146 | 15.24 | 11.4 | 0.696 | 0.7665 | 0.4 |
| 147 | 15.41 | 11.2 | 0.703 | 0.6875 | 0.5 |
| 148 | 15.60 | 11.1 | 0.560 | 0.6305 | 0.5 |
| 149 | 15.76 | 11.0 | 0.618 | 0.7709 | 0.4 |
| 150 | 15.90 | 10.9 | 0.636 | 0.8814 | 0.3 |
| 151 | 16.05 | 10.8 | 0.674 | 0.9444 | 0.4 |
| 152 | 16.20 | 10.7 | 0.568 | 0.8786 | 0.2 |
| 153 | 16.32 | 10.6 | 0.370 | 0.9787 | 0.1 |
| 154 | 16.46 | 10.5 | 0.403 | 0.8198 | 0.1 |
| 155 | 16.57 | 10.5 | 0.474 | 0.8623 | 0.2 |
| 156 | 16.65 | 10.4 | 0.340 | 0.8993 | 0.1 |
| 157 | 16.79 | 10.3 | 0.577 | 0.8388 | 0.3 |
| 158 | 16.90 | 10.2 | 0.598 | 0.7667 | 0.3 |
| 159 | 17.07 | 10.1 | 0.567 | 0.8295 | 0.3 |
| 160 | 17.25 | 10.0 | 0.385 | 0.8179 | 0.1 |
| 161 | 17.37 | 9.9 | 0.431 | 0.8417 | 0.1 |
| 162 | 17.49 | 9.9 | 0.347 | 0.8600 | 0.1 |
| 163 | 17.62 | 9.8 | 0.457 | 0.8815 | 0.2 |
| 164 | 17.77 | 9.7 | 0.568 | 0.9162 | 0.2 |
| 165 | 17.90 | 9.6 | 0.597 | 0.8924 | 0.3 |
| 166 | 18.07 | 9.5 | 0.553 | 0.9638 | 0.2 |
| 167 | 18.36 | 9.3 | 0.340 | 0.9965 | 0.1 |
| 168 | 18.54 | 9.2 | 0.288 | 0.9651 | 0.1 |
| 169 | 19.55 | 8.5 | 2.068 | 1.0605 | 2.7 |
| 170 | 20.02 | 8.3 | 1.465 | 1.1806 | 1.0 |
| 171 | 21.26 | 7.5 | 0.543 | 1.1348 | 0.1 |
| 172 | 21.35 | 7.5 | 0.345 | 1.0498 | 0.1 |
| 173 | 24.80 | 5.6 | 0.314 | 1.0281 | 0.0 |
| 174 | 25.05 | 5.5 | 0.398 | 1.0162 | 0.1 |
| 175 | 25.58 | 5.3 | 1.335 | 0.9253 | 0.7 |
| 176 | 26.05 | 5.1 | 1.028 | 0.7010 | 0.5 |
| 177 | 26.61 | 4.8 | 1.550 | 0.5627 | 1.2 |
| 178 | 26.95 | 4.7 | 0.929 | 0.4723 | 0.6 |
| 179 | 27.33 | 4.5 | 0.573 | 0.3950 | 0.3 |
| 180 | 27.82 | 4.3 | 0.554 | 0.3223 | 0.3 |

The heat capacity comes to 2.61 MJ/(m³ K), and the last column to 0.708 W/(m K). The mean mode moves at 0.62 km/s and has a width of 0.29 THz, against a mean spacing between branches of 28.02/180 = 0.16 THz. Weighted by the particle conductivity, the median speed is 2.46 km/s, the median lifetime 1.6 ps and the median mean free path 4.0 nm.

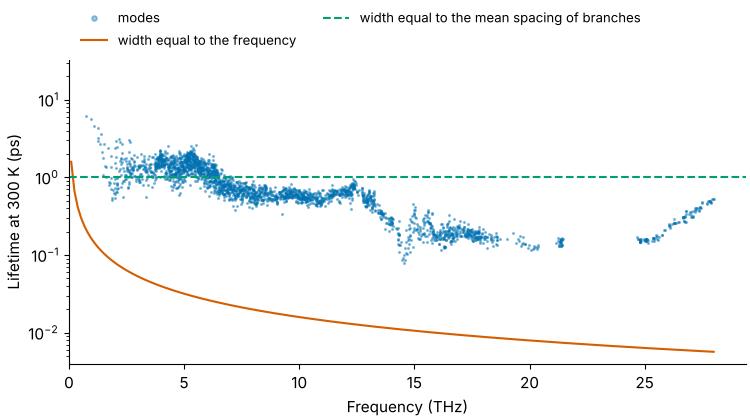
The lifetimes at 300 K of 2,500 modes of ordering F2-68, picked at random from the mesh's distinct wave vectors. Modes below the dashed line overlap their neighbours, as do some above it where branches crowd. Below the solid line a mode would hardly oscillate, and none of those drawn lies there.

#### The conductivity

Conductivities are in W/(m K). x, y and z are the Cartesian axes in which the conventional cell's unit vectors are a = (1.000, 0.002, 0.001), b = (0.014, 1.000, −0.001), c = (0.201, 0.134, 0.970).

| T (K) | xx | yy | zz | yz | xz | xy | Mean as particles | Mean between branches | Mean in total | Width ÷ frequency, capped at 100%, mean by heat capacity |
| --- | --- | --- | --- | --- | --- | --- | --- | --- | --- | --- |
| 50 | 6.911 | 7.959 | 2.700 | −0.131 | −0.366 | −2.917 | 5.782 | 0.075 | 5.857 | 0.3% |
| 100 | 3.050 | 3.548 | 1.537 | −0.021 | −0.131 | −1.219 | 2.277 | 0.435 | 2.712 | 0.8% |
| 150 | 2.386 | 2.741 | 1.460 | −0.001 | −0.088 | −0.815 | 1.449 | 0.746 | 2.196 | 1.4% |
| 200 | 2.144 | 2.439 | 1.470 | 0.006 | −0.070 | −0.637 | 1.070 | 0.947 | 2.018 | 2.0% |
| 300 | 1.927 | 2.168 | 1.496 | 0.009 | −0.053 | −0.472 | 0.708 | 1.156 | 1.864 | 3.2% |
| 400 | 1.807 | 2.022 | 1.505 | 0.009 | −0.044 | −0.390 | 0.531 | 1.247 | 1.778 | 4.4% |
| 500 | 1.722 | 1.920 | 1.505 | 0.008 | −0.039 | −0.339 | 0.426 | 1.290 | 1.716 | 5.5% |
| 600 | 1.659 | 1.842 | 1.500 | 0.007 | −0.035 | −0.303 | 0.355 | 1.312 | 1.667 | 6.7% |
| 750 | 1.587 | 1.754 | 1.490 | 0.006 | −0.031 | −0.264 | 0.285 | 1.326 | 1.610 | 8.4% |
| 900 | 1.533 | 1.687 | 1.479 | 0.004 | −0.028 | −0.235 | 0.238 | 1.329 | 1.566 | 10.1% |

At 300 K the principal values are 1.48, 1.58 and 2.54, and the terms between branches give 62% of the mean. From 300 to 600 K the mean goes as T to the power −0.16, where particles with a classical heat capacity would give −1. The value at 50 K hangs on few modes, and is the least sure.

With the heat capacity C, the mean conductivity gives the diffusivity κ/C, which sets how fast a change of temperature spreads, and the effusivity √(κC), which sets how much heat a surface takes up.

| T (K) | κ (W/(m K)) | C (MJ/(m³ K)) | Diffusivity (mm²/s) | Effusivity (W √s/(m² K)) |
| --- | --- | --- | --- | --- |
| 100 | 2.71 | 1.13 | 2.40 | 1750 |
| 300 | 1.86 | 2.61 | 0.713 | 2210 |
| 600 | 1.67 | 3.07 | 0.543 | 2260 |

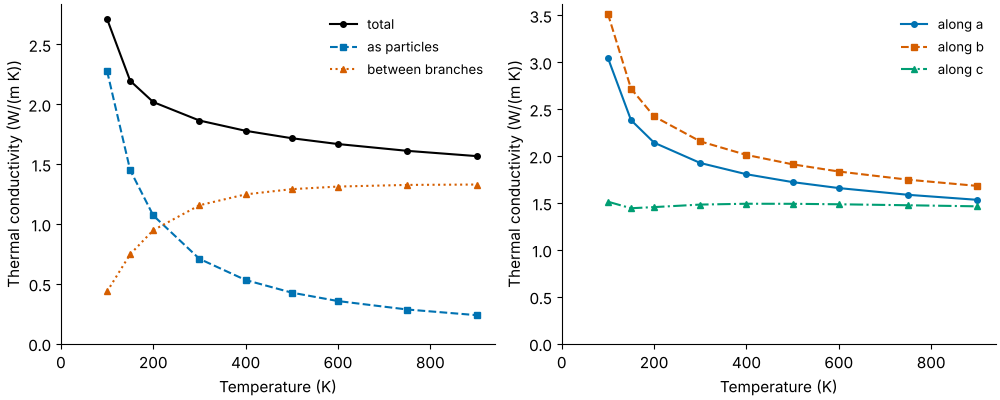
The lattice's thermal conductivity of ordering F2-68, from the first run (on a mesh, with Lorentzian lines), as the mean over directions with its two parts (left), and in total along the conventional cell's axes (right).

#### Which phonons carry it

| Frequency (THz) | Particle conductivity at 300 K (mW/(m K)) |
| --- | --- |
| 0.00 to 1.40 | 104.6 |
| 1.40 to 2.80 | 287.4 |
| 2.80 to 4.20 | 107.9 |
| 4.20 to 5.60 | 48.3 |
| 5.60 to 7.00 | 54.1 |
| 7.00 to 8.40 | 33.6 |
| 8.40 to 9.80 | 19.2 |
| 9.80 to 11.20 | 20.2 |
| 11.20 to 12.60 | 14.6 |
| 12.60 to 14.00 | 3.5 |
| 14.00 to 15.40 | 1.7 |
| 15.40 to 16.80 | 2.9 |
| 16.80 to 18.20 | 1.9 |
| 18.20 to 19.60 | 2.1 |
| 19.60 to 21.01 | 1.7 |
| 21.01 to 22.41 | 0.2 |
| 22.41 to 23.81 | 0.0 |
| 23.81 to 25.21 | 0.1 |
| 25.21 to 26.61 | 2.0 |
| 26.61 to 28.01 | 1.6 |

| Mean free path up to (nm) | Share of the particle conductivity |
| --- | --- |
| 0.12 | 0.4% |
| 0.24 | 1.8% |
| 0.48 | 8.7% |
| 0.96 | 24.8% |
| 1.9 | 39.1% |
| 3.9 | 48.9% |
| 7.7 | 65.2% |
| 15 | 88.1% |

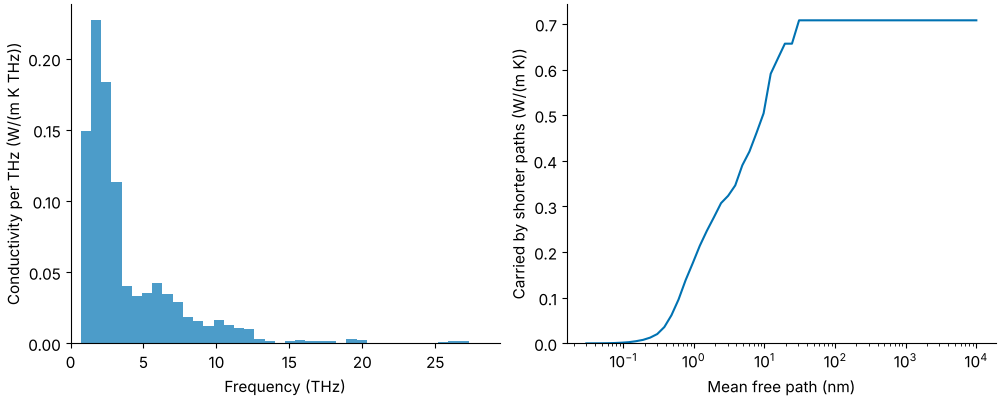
Which phonons of ordering F2-68 carry the particle part of the conductivity at 300 K, by frequency (left) and accumulated over mean free path (right). Half of it comes from under 2.5 THz, and half from paths shorter than 4.0 nm.

Walls a distance L apart add a rate of about v/L to each mode. This is the mean conductivity with them, taking the terms between branches as unchanged, beside that of an isotopically pure crystal.

| T (K) | Large crystal | L = 10 nm | L = 30 nm | L = 100 nm | L = 1,000 nm | No isotopes |
| --- | --- | --- | --- | --- | --- | --- |
| 100 | 2.71 | 1.25 | 1.71 | 2.20 | 2.63 | 2.74 |
| 300 | 1.86 | 1.64 | 1.75 | 1.82 | 1.86 | 1.87 |
| 600 | 1.67 | 1.60 | 1.64 | 1.66 | 1.67 | 1.67 |

#### Convergence

At 300 K, as means over directions in W/(m K):

| Run | Wave vectors | Range of the constants (Å) | As particles | Between branches | Total |
| --- | --- | --- | --- | --- | --- |
| Main | 60 | 4.70 | 0.708 | 1.156 | 1.864 |
| Coarser mesh | 24 | 4.70 | 0.603 | 1.132 | 1.735 |
| Coarser mesh and shorter range | 24 | 3.85 | 0.716 | 1.115 | 1.831 |

The runs' differences give an error bar on the mean at 300 K. Where the finer mesh gives more, what a mesh misses is taken to go as its spacing.

| Source | Arithmetic | Change (W/(m K)) |
| --- | --- | --- |
| Mesh, carried on to an endless one | (1.864 − 1.735)/(∛(60/24) − 1) | 0.361 |
| Range of the constants | 1.831 − 1.735 | 0.096 |

The root of the sum of their squares is 0.374 W/(m K).

A finite mesh misses the longest sound waves, and relaxation times treat collisions that keep the crystal momentum as if they resisted the flow. Both tend to make the value too low, and leaving out four-phonon scattering and defects makes it too high.

### Ordering F2-1

The structure (60 atoms in the primitive cell) is at rest in the potential, and its harmonic constants come from a supercell of 3420 atoms.

#### How anharmonic it is

Six supercells were drawn at each temperature from the harmonic phonons' own distribution of displacements, with zero-point motion and without modes under 0.3 THz. The measure is the rms of the force that the harmonic constants miss, over the rms of the whole force. The test's supercell is smaller than the phonons', and has harmonic constants of its own. Perturbation theory is taken here to be rough where that passes 0.4.

| T (K) | All atoms | O | K | Nb | Ru | Ta |
| --- | --- | --- | --- | --- | --- | --- |
| 100 | 0.213 | 0.172 | 0.161 | 0.271 | 0.221 | 0.364 |
| 300 | 0.296 | 0.261 | 0.215 | 0.327 | 0.261 | 0.451 |
| 600 | 0.381 | 0.349 | 0.314 | 0.466 | 0.343 | 0.467 |

#### Third-order force constants

Each atom of the primitive cell was moved by ±0.03 Å along each axis, together with each atom within 5.13 Å of it, in a supercell of 240 atoms. That took 110,160 supercells. From the force F on a third atom, Φ = −[F(+,+) − F(+,−) − F(−,+) + F(−,−)]/(4h²), where h is the step. The constants were kept for the 74,688 ordered sets of three atoms, the first in the primitive cell, that all lie within that range of one another. They should not depend on the order of the three, and averaging over the orders changed them by 0.51%. They should also sum to zero over any one atom, since moving the whole crystal costs nothing. The cut-off breaks that rule slightly, and restoring it changed them by 4.06%.

#### Widths

A mode decays into two others, or merges with one, at a rate given by the golden rule, and its width is that rate over 2π. The sum runs over a mesh of 60 wave vectors, of which 31 are distinct, with tetrahedra for the conservation of energy. Natural isotopes add a width that doesn't depend on temperature. Widths here are full widths in THz, and a lifetime is τ = 1/(2π × width). These are the optical modes at Γ. The rule fails for a mode that is wider than its frequency, and overstates the isotopes' width in a flat branch. No separate long-range electric term is added to the phonons, so the splitting of longitudinal from transverse optical modes is missing at Γ and rough near it.

| Mode | THz | Width at 100 K | 300 K | 600 K | From isotopes | Lifetime at 300 K (ps) |
| --- | --- | --- | --- | --- | --- | --- |
| 4 | 1.96 | 0.0106 | 0.0471 | 0.0999 | 0.0000 | 3.38 |
| 5 | 1.99 | 0.0403 | 0.1835 | 0.3957 | 0.0000 | 0.867 |
| 6 | 2.30 | 0.0121 | 0.0576 | 0.1226 | 0.0000 | 2.76 |
| 7 | 2.50 | 0.0175 | 0.0794 | 0.1686 | 0.0001 | 2.00 |
| 8 | 2.61 | 0.0286 | 0.1318 | 0.2839 | 0.0000 | 1.21 |
| 9 | 2.87 | 0.0288 | 0.1359 | 0.2937 | 0.0001 | 1.17 |
| 10 | 3.19 | 0.0170 | 0.0786 | 0.1683 | 0.0003 | 2.02 |
| 11 | 3.26 | 0.0272 | 0.1209 | 0.2599 | 0.0001 | 1.31 |
| 12 | 3.60 | 0.0152 | 0.0788 | 0.1790 | 0.0006 | 2.00 |
| 13 | 3.63 | 0.0222 | 0.1063 | 0.2316 | 0.0005 | 1.49 |
| 14 | 3.72 | 0.0224 | 0.1084 | 0.2361 | 0.0011 | 1.45 |
| 15 | 3.75 | 0.0313 | 0.1388 | 0.2971 | 0.0006 | 1.14 |
| 16 | 3.80 | 0.0227 | 0.0939 | 0.1980 | 0.0007 | 1.68 |
| 17 | 3.87 | 0.0146 | 0.0722 | 0.1558 | 0.0009 | 2.18 |
| 18 | 4.03 | 0.0156 | 0.0738 | 0.1583 | 0.0022 | 2.09 |
| 19 | 4.04 | 0.0104 | 0.0512 | 0.1098 | 0.0035 | 2.91 |
| 20 | 4.10 | 0.0297 | 0.1145 | 0.2390 | 0.0025 | 1.36 |
| 21 | 4.13 | 0.0135 | 0.0635 | 0.1356 | 0.0023 | 2.42 |
| 22 | 4.18 | 0.0128 | 0.0599 | 0.1278 | 0.0012 | 2.60 |
| 23 | 4.36 | 0.0176 | 0.0758 | 0.1607 | 0.0008 | 2.08 |
| 24 | 4.40 | 0.0195 | 0.0833 | 0.1766 | 0.0010 | 1.89 |
| 25 | 4.45 | 0.0266 | 0.1086 | 0.2293 | 0.0011 | 1.45 |
| 26 | 4.49 | 0.0188 | 0.0825 | 0.1751 | 0.0013 | 1.90 |
| 27 | 4.52 | 0.0294 | 0.1181 | 0.2483 | 0.0011 | 1.34 |
| 28 | 4.61 | 0.0304 | 0.1218 | 0.2568 | 0.0018 | 1.29 |
| 29 | 4.63 | 0.0498 | 0.1905 | 0.3986 | 0.0020 | 0.827 |
| 30 | 4.64 | 0.0447 | 0.1679 | 0.3506 | 0.0025 | 0.934 |
| 31 | 4.69 | 0.0197 | 0.0853 | 0.1815 | 0.0015 | 1.83 |
| 32 | 4.76 | 0.0140 | 0.0661 | 0.1423 | 0.0020 | 2.34 |
| 33 | 4.87 | 0.0184 | 0.0786 | 0.1664 | 0.0025 | 1.96 |
| 34 | 4.89 | 0.0483 | 0.1802 | 0.3756 | 0.0015 | 0.876 |
| 35 | 4.94 | 0.0224 | 0.0910 | 0.1927 | 0.0023 | 1.71 |
| 36 | 4.97 | 0.0195 | 0.0824 | 0.1751 | 0.0027 | 1.87 |
| 37 | 5.01 | 0.0163 | 0.0721 | 0.1542 | 0.0031 | 2.12 |
| 38 | 5.06 | 0.0155 | 0.0698 | 0.1492 | 0.0026 | 2.20 |
| 39 | 5.10 | 0.0199 | 0.0855 | 0.1821 | 0.0028 | 1.80 |
| 40 | 5.15 | 0.0151 | 0.0650 | 0.1383 | 0.0065 | 2.23 |
| 41 | 5.17 | 0.0168 | 0.0740 | 0.1586 | 0.0044 | 2.03 |
| 42 | 5.25 | 0.0235 | 0.0934 | 0.1968 | 0.0038 | 1.64 |
| 43 | 5.28 | 0.0191 | 0.0816 | 0.1738 | 0.0038 | 1.86 |
| 44 | 5.34 | 0.0178 | 0.0757 | 0.1612 | 0.0030 | 2.02 |
| 45 | 5.43 | 0.0314 | 0.1187 | 0.2491 | 0.0030 | 1.31 |
| 46 | 5.44 | 0.0330 | 0.1266 | 0.2655 | 0.0028 | 1.23 |
| 47 | 5.51 | 0.0219 | 0.0870 | 0.1830 | 0.0030 | 1.77 |
| 48 | 5.55 | 0.0335 | 0.1354 | 0.2861 | 0.0008 | 1.17 |
| 49 | 5.63 | 0.0181 | 0.0743 | 0.1566 | 0.0021 | 2.08 |
| 50 | 5.68 | 0.0275 | 0.1083 | 0.2279 | 0.0015 | 1.45 |
| 51 | 5.70 | 0.0233 | 0.0917 | 0.1932 | 0.0013 | 1.71 |
| 52 | 5.74 | 0.0209 | 0.0883 | 0.1881 | 0.0010 | 1.78 |
| 53 | 5.77 | 0.0256 | 0.0951 | 0.1992 | 0.0019 | 1.64 |
| 54 | 5.84 | 0.0255 | 0.1015 | 0.2138 | 0.0014 | 1.55 |
| 55 | 5.92 | 0.0245 | 0.0983 | 0.2074 | 0.0008 | 1.61 |
| 56 | 5.95 | 0.0197 | 0.0855 | 0.1825 | 0.0011 | 1.84 |
| 57 | 6.02 | 0.0358 | 0.1356 | 0.2847 | 0.0011 | 1.16 |
| 58 | 6.04 | 0.0236 | 0.0887 | 0.1864 | 0.0027 | 1.74 |
| 59 | 6.06 | 0.0251 | 0.1061 | 0.2268 | 0.0009 | 1.49 |
| 60 | 6.10 | 0.0369 | 0.1326 | 0.2765 | 0.0012 | 1.19 |
| 61 | 6.12 | 0.0295 | 0.1151 | 0.2431 | 0.0016 | 1.36 |
| 62 | 6.19 | 0.0154 | 0.0631 | 0.1347 | 0.0039 | 2.37 |
| 63 | 6.23 | 0.0287 | 0.1138 | 0.2413 | 0.0032 | 1.36 |
| 64 | 6.27 | 0.0497 | 0.1862 | 0.3922 | 0.0022 | 0.845 |
| 65 | 6.41 | 0.0203 | 0.0807 | 0.1707 | 0.0026 | 1.91 |
| 66 | 6.46 | 0.0369 | 0.1349 | 0.2828 | 0.0015 | 1.17 |
| 67 | 6.58 | 0.0239 | 0.0983 | 0.2096 | 0.0011 | 1.60 |
| 68 | 6.59 | 0.0315 | 0.1374 | 0.2977 | 0.0011 | 1.15 |
| 69 | 6.66 | 0.0407 | 0.1532 | 0.3239 | 0.0008 | 1.03 |
| 70 | 6.69 | 0.0317 | 0.1207 | 0.2555 | 0.0008 | 1.31 |
| 71 | 6.70 | 0.0324 | 0.1250 | 0.2653 | 0.0008 | 1.27 |
| 72 | 6.78 | 0.0266 | 0.1033 | 0.2205 | 0.0007 | 1.53 |
| 73 | 6.88 | 0.0469 | 0.1626 | 0.3426 | 0.0006 | 0.975 |
| 74 | 6.92 | 0.0274 | 0.1082 | 0.2349 | 0.0006 | 1.46 |
| 75 | 6.97 | 0.0366 | 0.1379 | 0.2931 | 0.0006 | 1.15 |
| 76 | 7.16 | 0.0354 | 0.1333 | 0.2843 | 0.0006 | 1.19 |
| 77 | 7.26 | 0.0307 | 0.1223 | 0.2632 | 0.0008 | 1.29 |
| 78 | 7.41 | 0.0347 | 0.1274 | 0.2726 | 0.0002 | 1.25 |
| 79 | 7.45 | 0.0436 | 0.1560 | 0.3319 | 0.0005 | 1.02 |
| 80 | 7.47 | 0.0513 | 0.1898 | 0.4081 | 0.0005 | 0.836 |
| 81 | 7.62 | 0.0766 | 0.2677 | 0.5665 | 0.0007 | 0.593 |
| 82 | 7.77 | 0.0449 | 0.1626 | 0.3473 | 0.0006 | 0.975 |
| 83 | 7.83 | 0.0682 | 0.2443 | 0.5207 | 0.0007 | 0.649 |
| 84 | 7.90 | 0.0537 | 0.1851 | 0.3932 | 0.0004 | 0.858 |
| 85 | 7.98 | 0.0642 | 0.2199 | 0.4637 | 0.0009 | 0.721 |
| 86 | 8.08 | 0.0627 | 0.2222 | 0.4717 | 0.0007 | 0.714 |
| 87 | 8.14 | 0.0770 | 0.2711 | 0.5815 | 0.0005 | 0.586 |
| 88 | 8.25 | 0.0682 | 0.2293 | 0.4881 | 0.0008 | 0.692 |
| 89 | 8.34 | 0.0615 | 0.2131 | 0.4537 | 0.0005 | 0.745 |
| 90 | 8.44 | 0.0651 | 0.2333 | 0.5004 | 0.0007 | 0.680 |
| 91 | 8.46 | 0.0695 | 0.2323 | 0.4909 | 0.0007 | 0.683 |
| 92 | 8.52 | 0.0559 | 0.1933 | 0.4131 | 0.0011 | 0.818 |
| 93 | 8.65 | 0.0741 | 0.2578 | 0.5491 | 0.0006 | 0.616 |
| 94 | 8.79 | 0.0691 | 0.2146 | 0.4461 | 0.0005 | 0.740 |
| 95 | 8.82 | 0.0784 | 0.2737 | 0.5825 | 0.0006 | 0.580 |
| 96 | 8.89 | 0.0832 | 0.2746 | 0.5805 | 0.0011 | 0.577 |
| 97 | 8.96 | 0.0684 | 0.2258 | 0.4775 | 0.0005 | 0.703 |
| 98 | 9.04 | 0.0632 | 0.1920 | 0.3987 | 0.0003 | 0.827 |
| 99 | 9.12 | 0.0741 | 0.2354 | 0.4932 | 0.0011 | 0.673 |
| 100 | 9.16 | 0.0861 | 0.2959 | 0.6309 | 0.0012 | 0.536 |
| 101 | 9.22 | 0.0739 | 0.2504 | 0.5331 | 0.0013 | 0.632 |
| 102 | 9.27 | 0.0697 | 0.2253 | 0.4765 | 0.0008 | 0.704 |
| 103 | 9.50 | 0.0554 | 0.1891 | 0.4044 | 0.0008 | 0.838 |
| 104 | 9.55 | 0.0952 | 0.3028 | 0.6346 | 0.0011 | 0.524 |
| 105 | 9.72 | 0.0709 | 0.2232 | 0.4673 | 0.0012 | 0.709 |
| 106 | 9.80 | 0.0869 | 0.2547 | 0.5259 | 0.0014 | 0.622 |
| 107 | 9.92 | 0.0860 | 0.2684 | 0.5620 | 0.0016 | 0.589 |
| 108 | 9.93 | 0.0855 | 0.2391 | 0.4872 | 0.0010 | 0.663 |
| 109 | 9.96 | 0.0866 | 0.2618 | 0.5441 | 0.0029 | 0.601 |
| 110 | 10.09 | 0.0968 | 0.2736 | 0.5607 | 0.0007 | 0.580 |
| 111 | 10.22 | 0.1080 | 0.2968 | 0.6030 | 0.0007 | 0.535 |
| 112 | 10.28 | 0.0975 | 0.2633 | 0.5348 | 0.0011 | 0.602 |
| 113 | 10.31 | 0.0916 | 0.2533 | 0.5168 | 0.0010 | 0.626 |
| 114 | 10.43 | 0.1000 | 0.3145 | 0.6587 | 0.0006 | 0.505 |
| 115 | 10.58 | 0.1212 | 0.3500 | 0.7201 | 0.0005 | 0.454 |
| 116 | 10.87 | 0.0920 | 0.2519 | 0.5126 | 0.0014 | 0.628 |
| 117 | 10.95 | 0.0934 | 0.2711 | 0.5604 | 0.0016 | 0.584 |
| 118 | 11.06 | 0.0844 | 0.2486 | 0.5162 | 0.0011 | 0.637 |
| 119 | 11.10 | 0.0884 | 0.2425 | 0.4951 | 0.0009 | 0.654 |
| 120 | 11.23 | 0.0748 | 0.2065 | 0.4277 | 0.0013 | 0.766 |
| 121 | 11.35 | 0.0818 | 0.2244 | 0.4583 | 0.0021 | 0.703 |
| 122 | 11.49 | 0.0834 | 0.2192 | 0.4412 | 0.0011 | 0.723 |
| 123 | 11.59 | 0.0824 | 0.2298 | 0.4700 | 0.0009 | 0.690 |
| 124 | 11.85 | 0.0846 | 0.2112 | 0.4204 | 0.0010 | 0.750 |
| 125 | 11.87 | 0.0720 | 0.2043 | 0.4200 | 0.0017 | 0.773 |
| 126 | 11.95 | 0.0781 | 0.2017 | 0.4045 | 0.0011 | 0.785 |
| 127 | 12.12 | 0.1057 | 0.2917 | 0.5919 | 0.0014 | 0.543 |
| 128 | 12.28 | 0.0854 | 0.2284 | 0.4607 | 0.0016 | 0.692 |
| 129 | 12.40 | 0.0776 | 0.2094 | 0.4237 | 0.0006 | 0.758 |
| 130 | 12.46 | 0.0736 | 0.1987 | 0.4031 | 0.0007 | 0.798 |
| 131 | 12.53 | 0.0780 | 0.2074 | 0.4192 | 0.0001 | 0.767 |
| 132 | 12.62 | 0.0714 | 0.1967 | 0.3989 | 0.0007 | 0.806 |
| 133 | 12.89 | 0.1445 | 0.3989 | 0.8051 | 0.0040 | 0.395 |
| 134 | 12.94 | 0.1045 | 0.2719 | 0.5456 | 0.0005 | 0.584 |
| 135 | 13.14 | 0.0921 | 0.2368 | 0.4736 | 0.0040 | 0.661 |
| 136 | 13.15 | 0.0794 | 0.1933 | 0.3830 | 0.0022 | 0.814 |
| 137 | 13.27 | 0.0835 | 0.2196 | 0.4394 | 0.0017 | 0.719 |
| 138 | 13.39 | 0.1014 | 0.2860 | 0.5815 | 0.0024 | 0.552 |
| 139 | 13.43 | 0.1235 | 0.3495 | 0.7120 | 0.0047 | 0.449 |
| 140 | 13.64 | 0.1569 | 0.4339 | 0.8809 | 0.0043 | 0.363 |
| 141 | 14.02 | 0.1752 | 0.5044 | 1.0280 | 0.0027 | 0.314 |
| 142 | 14.14 | 0.2740 | 0.7456 | 1.5020 | 0.0000 | 0.213 |
| 143 | 14.78 | 0.2568 | 0.6700 | 1.3373 | 0.0074 | 0.235 |
| 144 | 14.85 | 0.1644 | 0.4172 | 0.8296 | 0.0057 | 0.376 |
| 145 | 15.05 | 0.3808 | 0.9535 | 1.8896 | 0.0057 | 0.166 |
| 146 | 15.42 | 0.1884 | 0.4340 | 0.8491 | 0.0038 | 0.364 |
| 147 | 15.54 | 0.1827 | 0.4003 | 0.7752 | 0.0039 | 0.394 |
| 148 | 15.64 | 0.2743 | 0.6267 | 1.2227 | 0.0021 | 0.253 |
| 149 | 15.71 | 0.1679 | 0.4000 | 0.7969 | 0.0008 | 0.397 |
| 150 | 15.85 | 0.5241 | 1.2455 | 2.4448 | 0.0014 | 0.128 |
| 151 | 16.05 | 0.3077 | 0.6631 | 1.2844 | 0.0019 | 0.239 |
| 152 | 16.23 | 0.2550 | 0.6041 | 1.1813 | 0.0057 | 0.261 |
| 153 | 16.38 | 0.4068 | 0.9491 | 1.8676 | 0.0041 | 0.167 |
| 154 | 16.50 | 0.2707 | 0.6055 | 1.1894 | 0.0050 | 0.261 |
| 155 | 16.69 | 0.3207 | 0.6955 | 1.3490 | 0.0035 | 0.228 |
| 156 | 16.83 | 0.3268 | 0.7201 | 1.4051 | 0.0013 | 0.221 |
| 157 | 16.88 | 0.2739 | 0.6158 | 1.2039 | 0.0020 | 0.258 |
| 158 | 16.91 | 0.4425 | 0.9184 | 1.7577 | 0.0048 | 0.172 |
| 159 | 17.23 | 0.4714 | 0.9598 | 1.8482 | 0.0052 | 0.165 |
| 160 | 17.33 | 0.3102 | 0.6851 | 1.3518 | 0.0033 | 0.231 |
| 161 | 17.43 | 0.3532 | 0.7525 | 1.4534 | 0.0006 | 0.211 |
| 162 | 17.61 | 0.4062 | 0.8674 | 1.6854 | 0.0041 | 0.183 |
| 163 | 17.66 | 0.3860 | 0.7646 | 1.4662 | 0.0041 | 0.207 |
| 164 | 17.76 | 0.3570 | 0.7399 | 1.4227 | 0.0030 | 0.214 |
| 165 | 17.93 | 0.3483 | 0.7236 | 1.3973 | 0.0028 | 0.219 |
| 166 | 18.08 | 0.4747 | 0.9687 | 1.8645 | 0.0022 | 0.164 |
| 167 | 18.41 | 0.3867 | 0.7918 | 1.5051 | 0.0015 | 0.201 |
| 168 | 18.60 | 0.4797 | 0.9929 | 1.8912 | 0.0040 | 0.160 |
| 169 | 18.98 | 0.3805 | 0.8085 | 1.5485 | 0.0002 | 0.197 |
| 170 | 19.61 | 0.3810 | 0.7675 | 1.4554 | 0.0015 | 0.207 |
| 171 | 21.46 | 0.5069 | 0.9316 | 1.7189 | 0.0062 | 0.170 |
| 172 | 21.51 | 0.5103 | 0.9732 | 1.8111 | 0.0103 | 0.162 |
| 173 | 24.62 | 0.6424 | 0.9889 | 1.7151 | 0.0000 | 0.161 |
| 174 | 25.07 | 0.6529 | 1.0145 | 1.7588 | 0.0076 | 0.156 |
| 175 | 25.45 | 0.7437 | 1.0870 | 1.8514 | 0.0058 | 0.146 |
| 176 | 26.39 | 0.3661 | 0.5080 | 0.8476 | 0.0093 | 0.308 |
| 177 | 27.00 | 0.3286 | 0.4454 | 0.7353 | 0.0042 | 0.354 |
| 178 | 27.09 | 0.3944 | 0.5338 | 0.8807 | 0.0054 | 0.295 |
| 179 | 27.40 | 0.2099 | 0.2888 | 0.4785 | 0.0108 | 0.531 |
| 180 | 27.62 | 0.2082 | 0.2908 | 0.4840 | 0.0000 | 0.547 |

Over the whole mesh at 300 K, with the branches numbered by frequency and the means weighted by heat capacity:

| Branch | Mean THz | Heat capacity (kJ/(m³ K)) | Mean speed (km/s) | Mean width (THz) | Particle conductivity (mW/(m K)) |
| --- | --- | --- | --- | --- | --- |
| 1 | 1.57 | 17.8 | 1.958 | 0.0805 | 138.4 |
| 2 | 1.81 | 17.8 | 2.090 | 0.0763 | 198.5 |
| 3 | 2.11 | 17.7 | 1.903 | 0.0842 | 128.4 |
| 4 | 2.28 | 18.0 | 1.760 | 0.0874 | 77.7 |
| 5 | 2.45 | 18.0 | 1.389 | 0.1059 | 42.6 |
| 6 | 2.61 | 18.0 | 1.331 | 0.0944 | 35.8 |
| 7 | 2.77 | 17.9 | 1.115 | 0.0878 | 20.8 |
| 8 | 2.93 | 17.9 | 1.477 | 0.0825 | 39.7 |
| 9 | 3.13 | 17.8 | 1.404 | 0.0968 | 34.0 |
| 10 | 3.29 | 17.8 | 1.493 | 0.0905 | 41.3 |
| 11 | 3.41 | 17.8 | 1.051 | 0.0896 | 15.0 |
| 12 | 3.57 | 17.7 | 0.906 | 0.0971 | 9.8 |
| 13 | 3.69 | 17.7 | 0.699 | 0.0901 | 6.9 |
| 14 | 3.79 | 17.7 | 0.593 | 0.0864 | 8.2 |
| 15 | 3.87 | 17.6 | 0.573 | 0.0879 | 4.9 |
| 16 | 3.93 | 17.6 | 0.518 | 0.0800 | 4.2 |
| 17 | 3.98 | 17.6 | 0.370 | 0.0750 | 2.6 |
| 18 | 4.03 | 17.6 | 0.429 | 0.0747 | 3.4 |
| 19 | 4.09 | 17.6 | 0.544 | 0.0760 | 4.4 |
| 20 | 4.14 | 17.6 | 0.551 | 0.0782 | 4.5 |
| 21 | 4.20 | 17.5 | 0.438 | 0.0777 | 2.7 |
| 22 | 4.26 | 17.5 | 0.386 | 0.0836 | 2.3 |
| 23 | 4.32 | 17.5 | 0.451 | 0.0909 | 2.8 |
| 24 | 4.39 | 17.5 | 0.454 | 0.0889 | 3.0 |
| 25 | 4.44 | 17.5 | 0.398 | 0.0905 | 2.3 |
| 26 | 4.51 | 17.4 | 0.432 | 0.0930 | 2.6 |
| 27 | 4.56 | 17.4 | 0.513 | 0.0878 | 3.8 |
| 28 | 4.61 | 17.4 | 0.407 | 0.0923 | 2.2 |
| 29 | 4.65 | 17.4 | 0.396 | 0.0899 | 2.1 |
| 30 | 4.71 | 17.4 | 0.406 | 0.0922 | 2.3 |
| 31 | 4.76 | 17.4 | 0.556 | 0.1007 | 3.8 |
| 32 | 4.80 | 17.3 | 0.431 | 0.0873 | 2.8 |
| 33 | 4.85 | 17.3 | 0.460 | 0.0881 | 3.0 |
| 34 | 4.89 | 17.3 | 0.502 | 0.0852 | 3.5 |
| 35 | 4.94 | 17.3 | 0.485 | 0.0897 | 3.1 |
| 36 | 4.99 | 17.3 | 0.352 | 0.0811 | 1.6 |
| 37 | 5.03 | 17.3 | 0.347 | 0.0789 | 1.7 |
| 38 | 5.07 | 17.2 | 0.366 | 0.0790 | 2.0 |
| 39 | 5.11 | 17.2 | 0.327 | 0.0775 | 1.6 |
| 40 | 5.15 | 17.2 | 0.300 | 0.0797 | 1.3 |
| 41 | 5.19 | 17.2 | 0.320 | 0.0711 | 1.8 |
| 42 | 5.23 | 17.2 | 0.333 | 0.0773 | 1.9 |
| 43 | 5.27 | 17.2 | 0.332 | 0.0732 | 1.8 |
| 44 | 5.31 | 17.2 | 0.384 | 0.0769 | 2.0 |
| 45 | 5.36 | 17.1 | 0.414 | 0.0773 | 2.4 |
| 46 | 5.40 | 17.1 | 0.471 | 0.0784 | 3.2 |
| 47 | 5.45 | 17.1 | 0.438 | 0.0800 | 2.7 |
| 48 | 5.50 | 17.1 | 0.401 | 0.0810 | 2.5 |
| 49 | 5.55 | 17.1 | 0.451 | 0.0794 | 2.8 |
| 50 | 5.61 | 17.0 | 0.624 | 0.0910 | 5.3 |
| 51 | 5.65 | 17.0 | 0.571 | 0.0919 | 4.9 |
| 52 | 5.71 | 17.0 | 0.524 | 0.0931 | 3.4 |
| 53 | 5.76 | 17.0 | 0.594 | 0.0967 | 4.7 |
| 54 | 5.82 | 17.0 | 0.643 | 0.0982 | 4.7 |
| 55 | 5.88 | 16.9 | 0.500 | 0.1102 | 2.6 |
| 56 | 5.96 | 16.9 | 0.541 | 0.1143 | 3.2 |
| 57 | 6.02 | 16.9 | 0.549 | 0.1152 | 3.0 |
| 58 | 6.07 | 16.8 | 0.431 | 0.1192 | 1.9 |
| 59 | 6.13 | 16.8 | 0.564 | 0.1124 | 3.5 |
| 60 | 6.17 | 16.8 | 0.553 | 0.1174 | 3.0 |
| 61 | 6.22 | 16.8 | 0.471 | 0.1191 | 2.2 |
| 62 | 6.27 | 16.8 | 0.544 | 0.1120 | 3.4 |
| 63 | 6.32 | 16.7 | 0.536 | 0.1210 | 3.2 |
| 64 | 6.37 | 16.7 | 0.537 | 0.1254 | 3.0 |
| 65 | 6.43 | 16.7 | 0.637 | 0.1288 | 3.5 |
| 66 | 6.49 | 16.7 | 0.565 | 0.1306 | 2.9 |
| 67 | 6.55 | 16.6 | 0.527 | 0.1339 | 2.2 |
| 68 | 6.62 | 16.6 | 0.576 | 0.1495 | 2.3 |
| 69 | 6.68 | 16.6 | 0.622 | 0.1415 | 3.2 |
| 70 | 6.74 | 16.5 | 0.646 | 0.1489 | 3.2 |
| 71 | 6.80 | 16.5 | 0.582 | 0.1589 | 2.4 |
| 72 | 6.87 | 16.5 | 0.586 | 0.1625 | 2.4 |
| 73 | 6.94 | 16.5 | 0.727 | 0.1679 | 3.4 |
| 74 | 7.01 | 16.4 | 0.643 | 0.1715 | 2.7 |
| 75 | 7.09 | 16.4 | 0.645 | 0.1820 | 2.6 |
| 76 | 7.17 | 16.3 | 0.634 | 0.1899 | 2.2 |
| 77 | 7.25 | 16.3 | 0.692 | 0.1960 | 2.5 |
| 78 | 7.32 | 16.3 | 0.690 | 0.2014 | 2.7 |
| 79 | 7.41 | 16.2 | 0.717 | 0.2041 | 2.8 |
| 80 | 7.49 | 16.2 | 0.684 | 0.1995 | 2.4 |
| 81 | 7.57 | 16.1 | 0.667 | 0.2041 | 2.3 |
| 82 | 7.66 | 16.1 | 0.759 | 0.2098 | 3.0 |
| 83 | 7.73 | 16.1 | 0.659 | 0.2123 | 2.0 |
| 84 | 7.81 | 16.0 | 0.717 | 0.2152 | 2.6 |
| 85 | 7.92 | 16.0 | 0.684 | 0.2132 | 2.4 |
| 86 | 8.00 | 15.9 | 0.670 | 0.2227 | 2.4 |
| 87 | 8.08 | 15.9 | 0.636 | 0.2277 | 1.9 |
| 88 | 8.16 | 15.8 | 0.587 | 0.2291 | 1.6 |
| 89 | 8.24 | 15.8 | 0.582 | 0.2331 | 1.4 |
| 90 | 8.31 | 15.8 | 0.549 | 0.2219 | 1.5 |
| 91 | 8.40 | 15.7 | 0.476 | 0.2208 | 1.1 |
| 92 | 8.48 | 15.7 | 0.486 | 0.2253 | 1.0 |
| 93 | 8.57 | 15.6 | 0.582 | 0.2346 | 1.7 |
| 94 | 8.65 | 15.6 | 0.654 | 0.2354 | 2.0 |
| 95 | 8.74 | 15.5 | 0.611 | 0.2417 | 1.5 |
| 96 | 8.83 | 15.5 | 0.673 | 0.2459 | 1.9 |
| 97 | 8.92 | 15.4 | 0.736 | 0.2364 | 2.2 |
| 98 | 9.01 | 15.4 | 0.775 | 0.2399 | 2.5 |
| 99 | 9.13 | 15.3 | 0.649 | 0.2371 | 1.8 |
| 100 | 9.23 | 15.2 | 0.666 | 0.2406 | 1.9 |
| 101 | 9.33 | 15.2 | 0.636 | 0.2379 | 1.7 |
| 102 | 9.42 | 15.1 | 0.504 | 0.2310 | 1.0 |
| 103 | 9.52 | 15.1 | 0.605 | 0.2310 | 1.5 |
| 104 | 9.60 | 15.0 | 0.507 | 0.2316 | 1.1 |
| 105 | 9.69 | 15.0 | 0.589 | 0.2365 | 1.4 |
| 106 | 9.79 | 14.9 | 0.662 | 0.2442 | 1.7 |
| 107 | 9.87 | 14.9 | 0.546 | 0.2500 | 1.3 |
| 108 | 9.95 | 14.8 | 0.515 | 0.2474 | 1.0 |
| 109 | 10.05 | 14.8 | 0.625 | 0.2640 | 1.4 |
| 110 | 10.16 | 14.7 | 0.763 | 0.2656 | 2.0 |
| 111 | 10.24 | 14.6 | 0.713 | 0.2607 | 2.0 |
| 112 | 10.35 | 14.6 | 0.889 | 0.2591 | 2.8 |
| 113 | 10.45 | 14.5 | 0.825 | 0.2608 | 2.3 |
| 114 | 10.56 | 14.4 | 0.848 | 0.2648 | 2.4 |
| 115 | 10.69 | 14.4 | 0.699 | 0.2734 | 1.9 |
| 116 | 10.83 | 14.3 | 0.759 | 0.2690 | 2.2 |
| 117 | 10.93 | 14.2 | 0.551 | 0.2911 | 1.1 |
| 118 | 11.04 | 14.1 | 0.717 | 0.2770 | 1.8 |
| 119 | 11.17 | 14.1 | 0.734 | 0.2607 | 1.8 |
| 120 | 11.27 | 14.0 | 0.668 | 0.2552 | 1.6 |
| 121 | 11.40 | 13.9 | 0.766 | 0.2342 | 2.3 |
| 122 | 11.51 | 13.8 | 0.682 | 0.2328 | 1.7 |
| 123 | 11.63 | 13.8 | 0.727 | 0.2320 | 2.3 |
| 124 | 11.78 | 13.7 | 0.541 | 0.2304 | 1.3 |
| 125 | 11.88 | 13.6 | 0.645 | 0.2265 | 1.7 |
| 126 | 11.99 | 13.5 | 0.609 | 0.2291 | 1.5 |
| 127 | 12.10 | 13.5 | 0.633 | 0.2201 | 1.9 |
| 128 | 12.21 | 13.4 | 0.563 | 0.2064 | 1.4 |
| 129 | 12.29 | 13.3 | 0.647 | 0.2013 | 2.1 |
| 130 | 12.42 | 13.2 | 0.570 | 0.1835 | 1.6 |
| 131 | 12.70 | 13.1 | 0.625 | 0.2140 | 1.9 |
| 132 | 12.77 | 13.0 | 0.445 | 0.2248 | 0.9 |
| 133 | 12.88 | 12.9 | 0.276 | 0.2685 | 0.3 |
| 134 | 12.99 | 12.9 | 0.280 | 0.2841 | 0.2 |
| 135 | 13.07 | 12.8 | 0.206 | 0.2659 | 0.1 |
| 136 | 13.15 | 12.8 | 0.286 | 0.3090 | 0.2 |
| 137 | 13.24 | 12.7 | 0.198 | 0.3056 | 0.1 |
| 138 | 13.41 | 12.6 | 0.316 | 0.3278 | 0.3 |
| 139 | 13.49 | 12.5 | 0.242 | 0.3371 | 0.1 |
| 140 | 13.68 | 12.4 | 0.393 | 0.4382 | 0.3 |
| 141 | 13.94 | 12.2 | 0.433 | 0.5220 | 0.3 |
| 142 | 14.30 | 12.0 | 0.599 | 0.6574 | 0.4 |
| 143 | 14.74 | 11.7 | 0.436 | 0.9265 | 0.2 |
| 144 | 14.89 | 11.6 | 0.393 | 0.7101 | 0.2 |
| 145 | 15.03 | 11.5 | 0.505 | 0.5902 | 0.4 |
| 146 | 15.28 | 11.3 | 0.724 | 0.6387 | 0.6 |
| 147 | 15.47 | 11.2 | 0.700 | 0.5744 | 0.7 |
| 148 | 15.66 | 11.1 | 0.694 | 0.5710 | 0.6 |
| 149 | 15.90 | 10.9 | 0.739 | 0.7780 | 0.6 |
| 150 | 16.06 | 10.8 | 0.566 | 0.7727 | 0.4 |
| 151 | 16.19 | 10.7 | 0.572 | 0.7343 | 0.4 |
| 152 | 16.30 | 10.6 | 0.594 | 0.7238 | 0.5 |
| 153 | 16.41 | 10.6 | 0.486 | 0.7282 | 0.3 |
| 154 | 16.51 | 10.5 | 0.494 | 0.6832 | 0.3 |
| 155 | 16.67 | 10.4 | 0.582 | 0.6904 | 0.3 |
| 156 | 16.77 | 10.3 | 0.496 | 0.7950 | 0.2 |
| 157 | 16.91 | 10.2 | 0.561 | 0.7634 | 0.3 |
| 158 | 17.04 | 10.1 | 0.601 | 0.7591 | 0.3 |
| 159 | 17.21 | 10.0 | 0.523 | 0.7702 | 0.3 |
| 160 | 17.35 | 9.9 | 0.497 | 0.7248 | 0.2 |
| 161 | 17.49 | 9.9 | 0.487 | 0.7709 | 0.2 |
| 162 | 17.62 | 9.8 | 0.408 | 0.7324 | 0.1 |
| 163 | 17.70 | 9.7 | 0.415 | 0.7478 | 0.1 |
| 164 | 17.84 | 9.6 | 0.514 | 0.7881 | 0.3 |
| 165 | 17.98 | 9.5 | 0.604 | 0.8057 | 0.3 |
| 166 | 18.21 | 9.4 | 1.007 | 0.8549 | 0.8 |
| 167 | 18.54 | 9.2 | 0.369 | 0.9732 | 0.1 |
| 168 | 18.71 | 9.1 | 0.473 | 0.8850 | 0.2 |
| 169 | 19.65 | 8.5 | 1.948 | 0.9322 | 2.7 |
| 170 | 20.05 | 8.2 | 1.331 | 0.9492 | 1.1 |
| 171 | 21.32 | 7.5 | 0.455 | 0.9539 | 0.1 |
| 172 | 21.41 | 7.4 | 0.356 | 0.9967 | 0.1 |
| 173 | 24.70 | 5.7 | 0.258 | 1.0495 | 0.0 |
| 174 | 24.98 | 5.5 | 0.402 | 1.0743 | 0.1 |
| 175 | 25.62 | 5.3 | 1.329 | 0.9442 | 0.7 |
| 176 | 26.16 | 5.0 | 1.104 | 0.6369 | 0.6 |
| 177 | 26.65 | 4.8 | 1.385 | 0.5484 | 1.0 |
| 178 | 27.04 | 4.6 | 1.059 | 0.4245 | 0.9 |
| 179 | 27.36 | 4.5 | 0.675 | 0.3245 | 0.4 |
| 180 | 27.84 | 4.3 | 0.660 | 0.2517 | 0.5 |

The heat capacity comes to 2.61 MJ/(m³ K), and the last column to 1.10 W/(m K). The mean mode moves at 0.64 km/s and has a width of 0.24 THz, against a mean spacing between branches of 28.06/180 = 0.16 THz. Weighted by the particle conductivity, the median speed is 2.66 km/s, the median lifetime 2.6 ps and the median mean free path 8.4 nm.

#### The conductivity

Conductivities are in W/(m K). x, y and z are the Cartesian axes in which the conventional cell's unit vectors are a = (1.000, 0.000, 0.000), b = (0.015, 1.000, 0.000), c = (0.204, 0.133, 0.970).

| T (K) | xx | yy | zz | yz | xz | xy | Mean as particles | Mean between branches | Mean in total | Width ÷ frequency, capped at 100%, mean by heat capacity |
| --- | --- | --- | --- | --- | --- | --- | --- | --- | --- | --- |
| 50 | 13.040 | 15.135 | 6.544 | 0.024 | −0.916 | −4.247 | 11.518 | 0.055 | 11.573 | 0.2% |
| 100 | 4.778 | 5.445 | 2.625 | 0.016 | −0.281 | −1.545 | 3.906 | 0.377 | 4.283 | 0.6% |
| 150 | 3.330 | 3.739 | 2.068 | 0.026 | −0.169 | −0.949 | 2.360 | 0.686 | 3.046 | 1.1% |
| 200 | 2.791 | 3.106 | 1.888 | 0.029 | −0.127 | −0.707 | 1.702 | 0.894 | 2.595 | 1.6% |
| 300 | 2.327 | 2.568 | 1.752 | 0.028 | −0.090 | −0.498 | 1.101 | 1.114 | 2.215 | 2.5% |
| 400 | 2.097 | 2.307 | 1.690 | 0.025 | −0.073 | −0.402 | 0.818 | 1.213 | 2.031 | 3.5% |
| 500 | 1.950 | 2.142 | 1.650 | 0.022 | −0.063 | −0.344 | 0.653 | 1.261 | 1.914 | 4.4% |
| 600 | 1.845 | 2.023 | 1.621 | 0.019 | −0.056 | −0.304 | 0.543 | 1.286 | 1.829 | 5.4% |
| 750 | 1.731 | 1.894 | 1.588 | 0.015 | −0.049 | −0.262 | 0.434 | 1.304 | 1.738 | 6.8% |
| 900 | 1.650 | 1.800 | 1.562 | 0.011 | −0.044 | −0.232 | 0.362 | 1.309 | 1.671 | 8.1% |

At 300 K the principal values are 1.73, 1.95 and 2.96, and the terms between branches give 50% of the mean. From 300 to 600 K the mean goes as T to the power −0.28, where particles with a classical heat capacity would give −1. The value at 50 K hangs on few modes, and is the least sure.

With the heat capacity C, the mean conductivity gives the diffusivity κ/C, which sets how fast a change of temperature spreads, and the effusivity √(κC), which sets how much heat a surface takes up.

| T (K) | κ (W/(m K)) | C (MJ/(m³ K)) | Diffusivity (mm²/s) | Effusivity (W √s/(m² K)) |
| --- | --- | --- | --- | --- |
| 100 | 4.28 | 1.13 | 3.80 | 2200 |
| 300 | 2.22 | 2.61 | 0.849 | 2400 |
| 600 | 1.83 | 3.07 | 0.596 | 2370 |

#### Which phonons carry it

| Frequency (THz) | Particle conductivity at 300 K (mW/(m K)) |
| --- | --- |
| 0.00 to 1.40 | 197.6 |
| 1.40 to 2.81 | 438.6 |
| 2.81 to 4.21 | 186.4 |
| 4.21 to 5.61 | 74.0 |
| 5.61 to 7.01 | 74.5 |
| 7.01 to 8.42 | 39.4 |
| 8.42 to 9.82 | 25.1 |
| 9.82 to 11.22 | 23.7 |
| 11.22 to 12.62 | 20.5 |
| 12.62 to 14.03 | 4.1 |
| 14.03 to 15.43 | 1.9 |
| 15.43 to 16.83 | 4.1 |
| 16.83 to 18.23 | 2.4 |
| 18.23 to 19.64 | 2.7 |
| 19.64 to 21.04 | 2.0 |
| 21.04 to 22.44 | 0.2 |
| 22.44 to 23.85 | 0.0 |
| 23.85 to 25.25 | 0.1 |
| 25.25 to 26.65 | 1.9 |
| 26.65 to 28.05 | 2.2 |

| Mean free path up to (nm) | Share of the particle conductivity |
| --- | --- |
| 0.24 | 0.9% |
| 0.48 | 4.4% |
| 0.96 | 15.4% |
| 1.9 | 29.1% |
| 3.9 | 38.8% |
| 7.7 | 49.1% |
| 15 | 70.8% |
| 31 | 87.5% |
| 62 | 97.2% |

Walls a distance L apart add a rate of about v/L to each mode. This is the mean conductivity with them, taking the terms between branches as unchanged, beside that of an isotopically pure crystal.

| T (K) | Large crystal | L = 10 nm | L = 30 nm | L = 100 nm | L = 1,000 nm | No isotopes |
| --- | --- | --- | --- | --- | --- | --- |
| 100 | 4.28 | 1.38 | 2.07 | 2.95 | 4.03 | 4.34 |
| 300 | 2.22 | 1.75 | 1.95 | 2.10 | 2.20 | 2.22 |
| 600 | 1.83 | 1.68 | 1.75 | 1.80 | 1.83 | 1.83 |

#### Convergence

At 300 K, as means over directions in W/(m K):

| Run | Wave vectors | Range of the constants (Å) | As particles | Between branches | Total |
| --- | --- | --- | --- | --- | --- |
| Main | 60 | 5.13 | 1.101 | 1.114 | 2.215 |
| Coarser mesh | 24 | 5.13 | 0.882 | 1.124 | 2.006 |
| Coarser mesh and shorter range | 24 | 4.21 | 0.829 | 1.126 | 1.955 |

The runs' differences give an error bar on the mean at 300 K. Where the finer mesh gives more, what a mesh misses is taken to go as its spacing.

| Source | Arithmetic | Change (W/(m K)) |
| --- | --- | --- |
| Mesh, carried on to an endless one | (2.215 − 2.006)/(∛(60/24) − 1) | 0.585 |
| Range of the constants | 1.955 − 2.006 | −0.051 |

The root of the sum of their squares is 0.587 W/(m K).

A finite mesh misses the longest sound waves, and relaxation times treat collisions that keep the crystal momentum as if they resisted the flow. Both tend to make the value too low, and leaving out four-phonon scattering and defects makes it too high.

### The polymorph's values

| T (K) | Mean over directions (W/(m K)) | Share from coherence between branches | Spread among orderings |
| --- | --- | --- | --- |
| 100 | 3.49 | 12% | 0.79 |
| 200 | 2.30 | 40% | 0.29 |
| 300 | 2.04 | 56% | 0.18 |
| 600 | 1.75 | 74% | 0.081 |
| 900 | 1.62 | 82% | 0.052 |

At 300 K the mean is 2.0 ± 0.5 W/(m K). That bar is the mean's alone, and covers the mesh and the range of the third-order constants, but those constants weren't tested against DFT for ordering F2-68 or ordering F2-1. It doesn't cover the harmonic supercell's size, four-phonon scattering, the shift of frequencies with temperature or defects, which may matter more.

At 300 K ordering F2-68 conducts 1.92, 2.15 and 1.48 W/(m K) along its conventional axes a, b and c. Half of its particle part comes from mean free paths under 4.0 nm, and grains of 30 nm would bring the average over the orderings down to 1.85 W/(m K).

The error bar is the weighted mean of the orderings' own, which are 0.374 for ordering F2-68 and 0.587 for ordering F2-1. The potential has no spins, so magnetic order, its heat capacity and its coupling to the lattice are left out. In ordering F2-68 45% of the rms force at 600 K isn't harmonic, so its values at that temperature and above are rough. For Ta in ordering F2-68 44% of the rms force isn't harmonic at 300 K, so that element's motion is rough from there. For Ta in ordering F2-1 45% of the rms force isn't harmonic at 300 K, so that element's motion is rough from there. No separate long-range electric term is added to the phonons, so the splitting of longitudinal from transverse optical modes is missing at Γ and rough near it. The values are for a perfect crystal, and assume that the phase survives at each temperature.

The mesh misses the longest sound waves, which its part of the bar doesn't cover. In other structures that left the conductivity too low as a rule, most of all when cold.

## Powder patterns and thermal motion of polymorph F2

DFT here is VASP in r²SCAN+rVV10.

The phonons here are calculated in the learned interatomic potential that was used for the structure search.

A powder pattern is how a laboratory would recognise the phase. The lines' places follow from the cell by Bragg's law, λ = 2d sin θ, and their strengths from the structure factor F = Σ f·exp(−2π² g·U·g)·exp(2πi g·r), summed over the atoms. Here g is the reciprocal vector of length 1/d, r an atom's place, U its tensor of mean square displacements, and f its scattering strength. For X-rays f starts at the atomic number and falls with sin θ/λ, and for neutrons it's a fixed length, which doesn't grow with the atomic number. Both come from standard tables for neutral, natural atoms. The wavelength is set to λ = 1.5406 Å (copper Kα₁) throughout.

Polymorph F2 is an ensemble of orderings. Patterns were simulated for ordering F2-68 (P1, 60 atoms) and ordering F2-1 (P1, 60 atoms), which stand for 46% and 45% of its weight at 300 K, each for itself and for any uncalculated orderings that are assigned to it. The drawn pattern is their sum with those weights. Each is a periodic ordering, so disorder within a crystal isn't included.

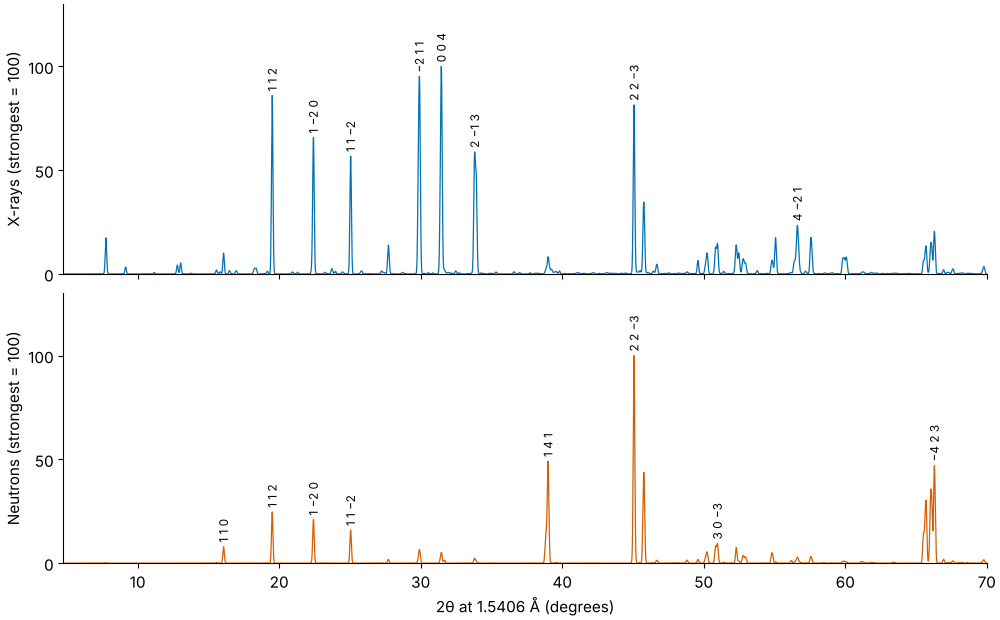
The calculated powder pattern of ordering F2-68 and ordering F2-1, added by their weights as separate crystallites, for X-rays (top) and neutrons (bottom). Lines are given a full width of 0.12°, and some strong peaks are labelled, in the conventional cell of ordering F2-68, by the reflection that adds the most at their top.

### Ordering F2-68

DFT's static cell, in P1, has a = 6.897, b = 9.713 and c = 11.695 Å, with α = 82.1°, β = 78.4° and γ = 89.3°. The thermal strain comes from the learned potential's phonons in twelve strained cells. To first order it is the elastic compliance times Σ E·γ/V, where E is a mode's energy with its zero-point part, γ its Grüneisen tensor and V the volume. At 300 K that gives 0.42%, 0.31% and 0.21% along a, b and c. The cell then has a = 6.926, b = 9.743 and c = 11.720 Å, with α = 82.1°, β = 78.4° and γ = 89.2°, which is 0.9% larger in volume. The fractional coordinates are left as DFT's.

#### Thermal motion

An atom of mass m has U = Σ E·e·e*/(m·ω²), averaged over the mesh's wave vectors and summed over the branches, where E is a mode's energy with its zero-point part and e the atom's part of its eigenvector. These come from the learned potential's harmonic phonons, on a mesh of 8×6×6. A finite mesh misses a little of the longest waves' motion. At 300 K the distinct sites have the following, in Å², with B = 8π²U for the mean.

| Element and Wyckoff letter | x | y | z | Least U | Middle | Greatest | Mean U | B |
| --- | --- | --- | --- | --- | --- | --- | --- | --- |
| O a | 0.1586 | 0.0541 | 0.1249 | 0.0028 | 0.0080 | 0.0085 | 0.0065 | 0.51 |
| O a | 0.8676 | 0.6585 | 0.0001 | 0.0039 | 0.0072 | 0.0075 | 0.0062 | 0.49 |
| O a | 0.3817 | 0.9136 | 0.5050 | 0.0044 | 0.0048 | 0.0088 | 0.0060 | 0.47 |
| O a | 0.0180 | 0.7337 | 0.5005 | 0.0047 | 0.0051 | 0.0095 | 0.0065 | 0.51 |
| O a | 0.4101 | 0.1834 | 0.3638 | 0.0038 | 0.0071 | 0.0087 | 0.0065 | 0.52 |
| O a | 0.4451 | 0.9464 | 0.2526 | 0.0035 | 0.0077 | 0.0082 | 0.0065 | 0.51 |
| O a | 0.2813 | 0.8641 | 0.7541 | 0.0037 | 0.0073 | 0.0075 | 0.0061 | 0.48 |
| O a | 0.9087 | 0.9289 | 0.8776 | 0.0030 | 0.0079 | 0.0084 | 0.0064 | 0.51 |
| O a | 0.1993 | 0.8237 | 0.0013 | 0.0033 | 0.0073 | 0.0076 | 0.0061 | 0.48 |
| O a | 0.7877 | 0.1186 | 0.2516 | 0.0037 | 0.0076 | 0.0081 | 0.0065 | 0.51 |
| O a | 0.9870 | 0.4715 | 0.6353 | 0.0048 | 0.0081 | 0.0090 | 0.0073 | 0.58 |
| O a | 0.9524 | 0.6995 | 0.7513 | 0.0035 | 0.0073 | 0.0078 | 0.0062 | 0.49 |
| O a | 0.8257 | 0.3877 | 0.1232 | 0.0029 | 0.0083 | 0.0084 | 0.0065 | 0.52 |
| O a | 0.5317 | 0.9919 | 0.0034 | 0.0036 | 0.0073 | 0.0074 | 0.0061 | 0.48 |
| O a | 0.0490 | 0.2518 | 0.4951 | 0.0043 | 0.0045 | 0.0087 | 0.0058 | 0.46 |
| O a | 0.6840 | 0.0647 | 0.5052 | 0.0042 | 0.0047 | 0.0088 | 0.0059 | 0.47 |
| O a | 0.0820 | 0.5138 | 0.3615 | 0.0038 | 0.0069 | 0.0078 | 0.0062 | 0.49 |
| O a | 0.1177 | 0.2854 | 0.2453 | 0.0040 | 0.0074 | 0.0076 | 0.0063 | 0.50 |
| O a | 0.9466 | 0.1984 | 0.7489 | 0.0037 | 0.0073 | 0.0080 | 0.0063 | 0.50 |
| O a | 0.5756 | 0.2623 | 0.8763 | 0.0032 | 0.0079 | 0.0084 | 0.0065 | 0.51 |
| O a | 0.8673 | 0.1583 | 0.0009 | 0.0039 | 0.0073 | 0.0075 | 0.0062 | 0.49 |
| O a | 0.4533 | 0.4525 | 0.2462 | 0.0035 | 0.0072 | 0.0073 | 0.0060 | 0.48 |
| O a | 0.6533 | 0.8029 | 0.6389 | 0.0036 | 0.0071 | 0.0080 | 0.0063 | 0.49 |
| O a | 0.6163 | 0.0313 | 0.7558 | 0.0035 | 0.0071 | 0.0073 | 0.0060 | 0.47 |
| O a | 0.4926 | 0.7222 | 0.1237 | 0.0029 | 0.0082 | 0.0082 | 0.0064 | 0.51 |
| O a | 0.2019 | 0.3243 | 0.9978 | 0.0034 | 0.0073 | 0.0077 | 0.0061 | 0.48 |
| O a | 0.7180 | 0.5833 | 0.5006 | 0.0048 | 0.0052 | 0.0095 | 0.0065 | 0.51 |
| O a | 0.3526 | 0.4026 | 0.4953 | 0.0042 | 0.0045 | 0.0087 | 0.0058 | 0.46 |
| O a | 0.7494 | 0.8440 | 0.3654 | 0.0059 | 0.0079 | 0.0090 | 0.0076 | 0.60 |
| O a | 0.7825 | 0.6174 | 0.2494 | 0.0037 | 0.0072 | 0.0076 | 0.0062 | 0.49 |
| O a | 0.6180 | 0.5318 | 0.7505 | 0.0036 | 0.0073 | 0.0079 | 0.0063 | 0.50 |
| O a | 0.2418 | 0.5945 | 0.8765 | 0.0030 | 0.0080 | 0.0082 | 0.0064 | 0.51 |
| O a | 0.5347 | 0.4928 | 0.9988 | 0.0037 | 0.0073 | 0.0075 | 0.0062 | 0.49 |
| O a | 0.1176 | 0.7846 | 0.2499 | 0.0036 | 0.0076 | 0.0080 | 0.0064 | 0.50 |
| O a | 0.3235 | 0.1329 | 0.6363 | 0.0036 | 0.0071 | 0.0087 | 0.0065 | 0.51 |
| O a | 0.2895 | 0.3697 | 0.7474 | 0.0036 | 0.0076 | 0.0082 | 0.0065 | 0.51 |
| K a | 0.9100 | 0.4290 | 0.8758 | 0.0068 | 0.0070 | 0.0073 | 0.0070 | 0.56 |
| K a | 0.8242 | 0.8878 | 0.1249 | 0.0068 | 0.0071 | 0.0072 | 0.0070 | 0.55 |
| K a | 0.4064 | 0.6785 | 0.3720 | 0.0083 | 0.0089 | 0.0102 | 0.0091 | 0.72 |
| K a | 0.3290 | 0.6382 | 0.6294 | 0.0081 | 0.0086 | 0.0101 | 0.0089 | 0.71 |
| K a | 0.5766 | 0.7614 | 0.8752 | 0.0067 | 0.0069 | 0.0072 | 0.0069 | 0.55 |
| K a | 0.4921 | 0.2245 | 0.1227 | 0.0066 | 0.0072 | 0.0073 | 0.0070 | 0.55 |
| K a | 0.0710 | 0.0176 | 0.3717 | 0.0082 | 0.0084 | 0.0109 | 0.0092 | 0.72 |
| K a | 0.9893 | 0.9637 | 0.6299 | 0.0084 | 0.0088 | 0.0103 | 0.0092 | 0.72 |
| K a | 0.2428 | 0.0934 | 0.8765 | 0.0066 | 0.0071 | 0.0074 | 0.0070 | 0.56 |
| K a | 0.1588 | 0.5548 | 0.1253 | 0.0066 | 0.0069 | 0.0073 | 0.0069 | 0.55 |
| K a | 0.7449 | 0.3535 | 0.3710 | 0.0085 | 0.0089 | 0.0103 | 0.0092 | 0.73 |
| K a | 0.6619 | 0.2993 | 0.6294 | 0.0081 | 0.0084 | 0.0111 | 0.0092 | 0.73 |
| Nb a | 0.5679 | 0.0251 | 0.3666 | 0.0029 | 0.0035 | 0.0038 | 0.0034 | 0.27 |
| Nb a | 0.4150 | 0.4317 | 0.8767 | 0.0032 | 0.0041 | 0.0042 | 0.0038 | 0.30 |
| Nb a | 0.6601 | 0.5555 | 0.1273 | 0.0031 | 0.0039 | 0.0050 | 0.0040 | 0.32 |
| Ta a | 0.1651 | 0.2950 | 0.6331 | 0.0027 | 0.0032 | 0.0039 | 0.0033 | 0.26 |
| Ru a | 0.8297 | 0.6303 | 0.6316 | 0.0029 | 0.0033 | 0.0037 | 0.0033 | 0.26 |
| Ru a | 0.2377 | 0.3538 | 0.3670 | 0.0025 | 0.0029 | 0.0041 | 0.0032 | 0.25 |
| Ru a | 0.4937 | 0.9632 | 0.6327 | 0.0026 | 0.0030 | 0.0044 | 0.0034 | 0.27 |
| Ru a | 0.9057 | 0.6876 | 0.3692 | 0.0029 | 0.0033 | 0.0042 | 0.0035 | 0.27 |
| Ta a | 0.0749 | 0.7611 | 0.8752 | 0.0038 | 0.0039 | 0.0044 | 0.0040 | 0.32 |
| Ta a | 0.3214 | 0.8860 | 0.1240 | 0.0028 | 0.0036 | 0.0041 | 0.0035 | 0.28 |
| Nb a | 0.7377 | 0.0925 | 0.8767 | 0.0038 | 0.0042 | 0.0051 | 0.0044 | 0.34 |
| Ta a | 0.9963 | 0.2235 | 0.1215 | 0.0029 | 0.0034 | 0.0042 | 0.0035 | 0.27 |

| T (K) | Mean U of O | Mean U of K | Mean U of Nb | Mean U of Ta | Mean U of Ru |
| --- | --- | --- | --- | --- | --- |
| 0 | 0.0032 | 0.0027 | 0.0010 | 0.0008 | 0.0009 |
| 100 | 0.0036 | 0.0035 | 0.0016 | 0.0014 | 0.0014 |
| 200 | 0.0048 | 0.0057 | 0.0027 | 0.0024 | 0.0023 |
| 300 | 0.0063 | 0.0081 | 0.0039 | 0.0036 | 0.0033 |
| 400 | 0.0080 | 0.0106 | 0.0051 | 0.0047 | 0.0044 |
| 600 | 0.0115 | 0.0156 | 0.0076 | 0.0070 | 0.0065 |
| 900 | 0.0169 | 0.0233 | 0.0113 | 0.0105 | 0.0097 |

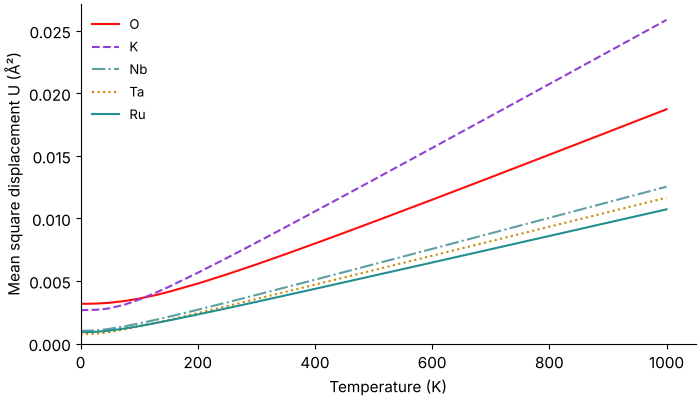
The harmonic mean square displacement along one direction in ordering F2-68, averaged over directions and over each element's atoms. What remains at 0 K is zero-point motion.

#### The strongest X-ray line, worked through

For 1 −2 0, d = 3.9598 Å, so 2θ = 22.43° and sin θ/λ = 0.1263 per Å. Each element's sum is over its atoms in the calculated cell of 60, and holds their phases and thermal factors.

| Element | f (electrons) | Sum, real part | Imaginary part |
| --- | --- | --- | --- |
| O | 6.86 | −11.238 | −3.678 |
| K | 15.95 | 11.273 | 3.684 |
| Nb | 36.19 | −3.822 | −1.053 |
| Ta | 66.93 | −3.726 | −1.383 |
| Ru | 39.32 | −3.768 | −1.205 |

Adding f times each sum gives |F| = 456.5 electrons. The line's strength is |F|² times the number of equivalent reflections, 2, times the Lorentz and polarisation factor (1 + cos²2θ)/(sin²θ·cos θ) = 50.0. Neutrons have the same form without the factor 1 + cos²2θ.

#### Lines

From 2θ = 3.1° to 70°, 128 distinct reflections reach 1% of the strongest for X-rays or for neutrons. Reflections that overlap are listed apart.

| h k l | d (Å) | 2θ (°) | Equivalents | X-ray F (electrons) | X-ray strength (strongest = 100) | Neutron F (fm) | Neutron strength (strongest = 100) |
| --- | --- | --- | --- | --- | --- | --- | --- |
| 0 0 1 | 11.3713 | 7.77 | 2 | 53.6 | 11.9 | 4.5 | 0.6 |
| 0 1 0 | 9.6494 | 9.16 | 2 | 18.8 | 1.1 | 1.3 | 0.0 |
| 0 1 1 | 7.9158 | 11.17 | 2 | 23.2 | 1.1 | 0.9 | 0.0 |
| 0 1 −1 | 6.9027 | 12.81 | 2 | 65.6 | 6.5 | 1.6 | 0.0 |
| 1 0 0 | 6.7841 | 13.04 | 2 | 93.0 | 12.6 | 0.4 | 0.0 |
| 0 0 2 | 5.6856 | 15.57 | 2 | 69.5 | 4.9 | 8.7 | 0.5 |
| 1 1 0 | 5.5113 | 16.07 | 2 | 109.1 | 11.4 | 33.3 | 7.5 |
| 1 1 1 | 5.5105 | 16.07 | 2 | 108.9 | 11.3 | 33.3 | 7.4 |
| 0 1 2 | 5.2238 | 16.96 | 2 | 68.7 | 4.0 | 1.3 | 0.0 |
| −1 1 1 | 4.8540 | 18.26 | 2 | 68.3 | 3.4 | 1.5 | 0.0 |
| 0 2 0 | 4.8247 | 18.37 | 2 | 91.6 | 6.1 | 0.3 | 0.0 |
| 0 1 −2 | 4.6273 | 19.17 | 2 | 73.5 | 3.6 | 0.3 | 0.0 |
| 1 1 −1 | 4.5463 | 19.51 | 2 | 306.5 | 60.2 | 71.1 | 23.2 |
| 1 1 2 | 4.5451 | 19.52 | 2 | 307.6 | 60.6 | 71.5 | 23.5 |
| 1 −1 2 | 4.1683 | 21.30 | 2 | 65.6 | 2.3 | 0.8 | 0.0 |
| 1 2 1 | 3.9812 | 22.31 | 2 | 87.6 | 3.7 | 0.4 | 0.0 |
| 1 −2 0 | 3.9598 | 22.43 | 2 | 456.5 | 100.0 | 108.3 | 41.1 |
| −1 1 2 | 3.8253 | 23.23 | 2 | 70.6 | 2.2 | 0.4 | 0.0 |
| 1 −2 1 | 3.7443 | 23.74 | 2 | 66.5 | 1.9 | 3.9 | 0.0 |
| 0 1 3 | 3.7063 | 23.99 | 2 | 76.8 | 2.5 | 0.6 | 0.0 |
| 1 1 −2 | 3.5510 | 25.06 | 2 | 330.3 | 41.5 | 73.9 | 15.4 |
| 1 1 3 | 3.5500 | 25.06 | 2 | 329.4 | 41.3 | 73.5 | 15.3 |
| 2 0 1 | 3.4458 | 25.84 | 2 | 85.5 | 2.6 | 1.7 | 0.0 |
| 1 −1 3 | 3.2699 | 27.25 | 2 | 76.5 | 1.9 | 1.1 | 0.0 |
| 1 −2 2 | 3.2556 | 27.37 | 2 | 72.0 | 1.6 | 3.3 | 0.0 |
| −1 2 2 | 3.2432 | 27.48 | 2 | 63.3 | 1.3 | 7.0 | 0.1 |
| 2 −1 1 | 3.2180 | 27.70 | 2 | 138.7 | 5.9 | 17.0 | 0.7 |
| 0 3 0 | 3.2165 | 27.71 | 2 | 139.0 | 5.9 | 17.2 | 0.7 |
| 2 −1 0 | 3.2151 | 27.72 | 2 | 161.6 | 8.0 | 21.9 | 1.1 |
| 0 3 1 | 3.2133 | 27.74 | 2 | 160.9 | 7.9 | 21.7 | 1.1 |
| 2 1 2 | 3.1065 | 28.71 | 2 | 62.7 | 1.1 | 1.5 | 0.0 |
| 2 −1 2 | 2.9899 | 29.86 | 2 | 379.1 | 37.7 | 36.4 | 2.7 |
| 0 3 −1 | 2.9889 | 29.87 | 2 | 376.7 | 37.2 | 36.0 | 2.6 |
| −2 1 1 | 2.9830 | 29.93 | 2 | 454.6 | 54.0 | 50.4 | 5.1 |
| 0 3 2 | 2.9813 | 29.95 | 2 | 456.7 | 54.4 | 51.0 | 5.2 |
| 2 1 −1 | 2.8961 | 30.85 | 2 | 67.9 | 1.1 | 1.6 | 0.0 |
| 0 0 4 | 2.8428 | 31.44 | 2 | 620.8 | 90.5 | 55.4 | 5.6 |
| 2 2 1 | 2.8401 | 31.47 | 2 | 626.8 | 92.1 | 58.5 | 6.3 |
| 1 0 4 | 2.8327 | 31.56 | 2 | 84.1 | 1.6 | 2.1 | 0.0 |
| 1 1 −3 | 2.8205 | 31.70 | 2 | 92.7 | 2.0 | 27.4 | 1.4 |
| 1 1 4 | 2.8199 | 31.71 | 2 | 93.4 | 2.0 | 27.9 | 1.4 |
| 2 −2 0 | 2.7946 | 32.00 | 2 | 88.2 | 1.8 | 1.0 | 0.0 |
| 2 1 3 | 2.7804 | 32.17 | 2 | 73.2 | 1.2 | 0.1 | 0.0 |
| 2 −1 3 | 2.6479 | 33.82 | 2 | 467.2 | 43.8 | 37.8 | 2.3 |
| 0 3 −2 | 2.6474 | 33.83 | 2 | 468.8 | 44.0 | 38.1 | 2.3 |
| −2 1 2 | 2.6399 | 33.93 | 2 | 399.2 | 31.7 | 24.8 | 1.0 |
| 0 3 3 | 2.6386 | 33.95 | 2 | 397.0 | 31.4 | 24.2 | 0.9 |
| 0 2 4 | 2.6119 | 34.31 | 2 | 82.7 | 1.3 | 2.1 | 0.0 |
| 2 1 −2 | 2.5370 | 35.35 | 2 | 74.3 | 1.0 | 2.1 | 0.0 |
| 1 2 −3 | 2.4550 | 36.57 | 2 | 79.4 | 1.1 | 3.1 | 0.0 |
| 1 0 −4 | 2.4521 | 36.62 | 2 | 87.2 | 1.3 | 1.7 | 0.0 |
| 0 4 1 | 2.4288 | 36.98 | 2 | 83.0 | 1.1 | 0.5 | 0.0 |
| 1 −2 4 | 2.3138 | 38.89 | 2 | 145.7 | 3.1 | 164.1 | 33.5 |
| 0 2 −4 | 2.3137 | 38.89 | 2 | 86.4 | 1.1 | 3.4 | 0.0 |
| 3 0 1 | 2.3085 | 38.99 | 2 | 154.6 | 3.5 | 162.7 | 32.8 |
| 1 4 1 | 2.3072 | 39.01 | 2 | 154.8 | 3.5 | 162.7 | 32.7 |
| −1 2 4 | 2.3048 | 39.05 | 2 | 157.3 | 3.6 | 162.1 | 32.5 |
| 2 −1 4 | 2.3011 | 39.11 | 2 | 136.1 | 2.7 | 13.0 | 0.2 |
| 0 3 −3 | 2.3009 | 39.12 | 2 | 134.7 | 2.6 | 12.2 | 0.2 |
| −2 1 3 | 2.2938 | 39.24 | 2 | 126.6 | 2.3 | 10.2 | 0.1 |
| 0 3 4 | 2.2928 | 39.26 | 2 | 127.3 | 2.3 | 10.6 | 0.1 |
| 1 −4 0 | 2.2837 | 39.43 | 2 | 84.6 | 1.0 | 0.6 | 0.0 |
| 0 0 5 | 2.2743 | 39.60 | 2 | 97.6 | 1.4 | 19.4 | 0.5 |
| 2 2 −3 | 2.0095 | 45.08 | 2 | 775.5 | 63.8 | 322.6 | 99.7 |
| 2 2 5 | 2.0089 | 45.09 | 2 | 776.7 | 63.9 | 323.1 | 100.0 |
| 2 −1 5 | 1.9978 | 45.36 | 2 | 99.7 | 1.0 | 9.0 | 0.1 |
| 0 3 −4 | 1.9977 | 45.36 | 2 | 99.3 | 1.0 | 8.7 | 0.1 |
| −2 1 4 | 1.9916 | 45.51 | 2 | 127.3 | 1.7 | 15.7 | 0.2 |
| 0 3 5 | 1.9909 | 45.52 | 2 | 127.2 | 1.7 | 15.8 | 0.2 |
| 2 −4 0 | 1.9799 | 45.79 | 2 | 769.0 | 60.5 | 325.0 | 98.5 |
| 2 −4 1 | 1.9519 | 46.49 | 2 | 107.5 | 1.1 | 18.9 | 0.3 |
| 1 1 −5 | 1.9430 | 46.71 | 2 | 199.0 | 3.9 | 42.6 | 1.6 |
| 1 1 6 | 1.9426 | 46.72 | 2 | 199.7 | 3.9 | 42.5 | 1.6 |
| −1 5 1 | 1.8624 | 48.86 | 2 | 92.3 | 0.8 | 34.6 | 1.0 |
| 3 3 0 | 1.8371 | 49.58 | 2 | 226.7 | 4.4 | 46.2 | 1.7 |
| 3 3 3 | 1.8368 | 49.59 | 2 | 228.9 | 4.5 | 46.9 | 1.8 |
| 3 −3 2 | 1.8171 | 50.16 | 2 | 197.7 | 3.3 | 62.2 | 3.1 |
| 1 −5 1 | 1.8166 | 50.18 | 2 | 196.9 | 3.2 | 61.9 | 3.1 |
| −3 3 1 | 1.8139 | 50.26 | 2 | 290.8 | 7.0 | 77.8 | 4.8 |
| −1 5 2 | 1.8132 | 50.28 | 2 | 291.7 | 7.0 | 78.2 | 4.9 |
| 3 0 5 | 1.7939 | 50.86 | 2 | 361.2 | 10.5 | 105.3 | 8.7 |
| 1 4 −3 | 1.7938 | 50.86 | 2 | 360.6 | 10.5 | 105.0 | 8.6 |
| 3 0 −3 | 1.7902 | 50.97 | 2 | 370.9 | 11.0 | 107.4 | 9.0 |
| 1 4 5 | 1.7892 | 51.00 | 2 | 371.5 | 11.1 | 107.6 | 9.0 |
| 3 3 −1 | 1.7482 | 52.29 | 2 | 288.4 | 6.3 | 96.4 | 6.9 |
| 3 3 4 | 1.7478 | 52.30 | 2 | 286.6 | 6.2 | 95.8 | 6.8 |
| 2 −1 6 | 1.7469 | 52.33 | 2 | 266.7 | 5.4 | 24.6 | 0.5 |
| 0 3 −5 | 1.7468 | 52.33 | 2 | 264.9 | 5.3 | 24.6 | 0.4 |
| −2 1 5 | 1.7418 | 52.49 | 2 | 331.1 | 8.2 | 39.4 | 1.2 |
| 0 3 6 | 1.7413 | 52.51 | 2 | 332.7 | 8.3 | 39.5 | 1.2 |
| 3 −3 3 | 1.7318 | 52.82 | 2 | 309.2 | 7.1 | 79.7 | 4.7 |
| 1 −5 2 | 1.7314 | 52.84 | 2 | 309.7 | 7.1 | 79.8 | 4.7 |
| −3 3 2 | 1.7272 | 52.97 | 2 | 225.5 | 3.7 | 65.5 | 3.1 |
| −1 5 3 | 1.7265 | 52.99 | 2 | 224.6 | 3.7 | 64.9 | 3.1 |
| 1 1 −6 | 1.6721 | 54.86 | 2 | 306.9 | 6.4 | 96.7 | 6.5 |
| 1 1 7 | 1.6718 | 54.87 | 2 | 306.6 | 6.4 | 96.7 | 6.5 |
| 4 1 3 | 1.6673 | 55.03 | 2 | 293.1 | 5.8 | 13.6 | 0.1 |
| 2 5 0 | 1.6668 | 55.05 | 2 | 287.8 | 5.6 | 12.4 | 0.1 |
| 4 1 0 | 1.6662 | 55.07 | 2 | 350.2 | 8.3 | 26.7 | 0.5 |
| 2 5 3 | 1.6653 | 55.10 | 2 | 354.6 | 8.5 | 27.7 | 0.5 |
| 3 3 −2 | 1.6361 | 56.18 | 2 | 86.9 | 0.5 | 43.4 | 1.3 |
| 3 3 5 | 1.6357 | 56.19 | 2 | 87.2 | 0.5 | 43.0 | 1.2 |
| 2 −4 4 | 1.6278 | 56.49 | 2 | 486.9 | 15.1 | 52.3 | 1.8 |
| 4 −2 1 | 1.6246 | 56.61 | 2 | 502.4 | 16.0 | 57.5 | 2.2 |
| 0 6 1 | 1.6237 | 56.64 | 2 | 501.2 | 15.9 | 57.3 | 2.2 |
| −2 4 4 | 1.6216 | 56.72 | 2 | 507.9 | 16.2 | 56.4 | 2.1 |
| 4 1 4 | 1.6002 | 57.55 | 2 | 400.3 | 9.8 | 61.1 | 2.4 |
| 2 5 −1 | 1.5999 | 57.56 | 2 | 404.0 | 9.9 | 62.0 | 2.5 |
| 4 1 −1 | 1.5986 | 57.61 | 2 | 348.2 | 7.4 | 49.1 | 1.5 |
| 2 5 4 | 1.5977 | 57.65 | 2 | 343.8 | 7.2 | 48.1 | 1.5 |
| 0 3 −6 | 1.5424 | 59.92 | 2 | 417.7 | 9.7 | 50.6 | 1.5 |
| 2 −1 7 | 1.5424 | 59.92 | 2 | 416.8 | 9.7 | 50.3 | 1.5 |
| −2 1 6 | 1.5383 | 60.10 | 2 | 368.6 | 7.5 | 38.9 | 0.9 |
| 0 3 7 | 1.5379 | 60.12 | 2 | 367.6 | 7.5 | 38.9 | 0.9 |
| 2 −4 5 | 1.4963 | 61.97 | 2 | 140.1 | 1.0 | 30.7 | 0.5 |
| 0 0 8 | 1.4214 | 65.63 | 2 | 612.7 | 17.1 | 307.9 | 50.0 |
| 4 4 2 | 1.4200 | 65.70 | 2 | 623.4 | 17.7 | 311.0 | 50.9 |
| 4 −2 5 | 1.4125 | 66.10 | 2 | 604.8 | 16.4 | 309.5 | 50.0 |
| 0 6 −3 | 1.4121 | 66.12 | 2 | 602.7 | 16.3 | 308.5 | 49.6 |
| −4 2 3 | 1.4086 | 66.30 | 2 | 623.5 | 17.3 | 313.8 | 51.2 |
| 0 6 5 | 1.4078 | 66.34 | 2 | 623.2 | 17.3 | 313.9 | 51.1 |
| 3 3 −4 | 1.3965 | 66.95 | 2 | 184.2 | 1.5 | 61.4 | 1.9 |
| 3 3 7 | 1.3961 | 66.97 | 2 | 186.9 | 1.5 | 62.7 | 2.0 |
| −3 3 5 | 1.3842 | 67.63 | 2 | 217.3 | 2.0 | 50.8 | 1.3 |
| −1 5 6 | 1.3838 | 67.65 | 2 | 218.0 | 2.0 | 50.7 | 1.3 |
| 5 −1 3 | 1.3476 | 69.72 | 2 | 158.5 | 1.0 | 38.7 | 0.7 |
| 5 −1 0 | 1.3464 | 69.80 | 2 | 238.4 | 2.3 | 53.9 | 1.4 |
| 1 7 3 | 1.3455 | 69.85 | 2 | 240.4 | 2.3 | 54.6 | 1.4 |

### Ordering F2-1

DFT's static cell, in P1, has a = 6.901, b = 9.722 and c = 11.698 Å, with α = 82.1°, β = 78.4° and γ = 89.4°. The thermal strain comes from the learned potential's phonons in twelve strained cells. To first order it is the elastic compliance times Σ E·γ/V, where E is a mode's energy with its zero-point part, γ its Grüneisen tensor and V the volume. At 300 K that gives 0.36%, 0.31% and 0.35% along a, b and c. The cell then has a = 6.926, b = 9.752 and c = 11.739 Å, with α = 82.1°, β = 78.4° and γ = 89.3°, which is 1.0% larger in volume. The fractional coordinates are left as DFT's.

#### Thermal motion

An atom of mass m has U = Σ E·e·e*/(m·ω²), averaged over the mesh's wave vectors and summed over the branches, where E is a mode's energy with its zero-point part and e the atom's part of its eigenvector. These come from the learned potential's harmonic phonons, on a mesh of 8×6×6. A finite mesh misses a little of the longest waves' motion. At 300 K the distinct sites have the following, in Å², with B = 8π²U for the mean.

| Element and Wyckoff letter | x | y | z | Least U | Middle | Greatest | Mean U | B |
| --- | --- | --- | --- | --- | --- | --- | --- | --- |
| O a | 0.1587 | 0.0543 | 0.1243 | 0.0028 | 0.0078 | 0.0083 | 0.0063 | 0.50 |
| O a | 0.8674 | 0.6584 | 0.9999 | 0.0039 | 0.0072 | 0.0075 | 0.0062 | 0.49 |
| O a | 0.3827 | 0.9136 | 0.5053 | 0.0043 | 0.0047 | 0.0088 | 0.0059 | 0.47 |
| O a | 0.0178 | 0.7339 | 0.4999 | 0.0047 | 0.0050 | 0.0094 | 0.0063 | 0.50 |
| O a | 0.4091 | 0.1834 | 0.3637 | 0.0038 | 0.0071 | 0.0087 | 0.0065 | 0.52 |
| O a | 0.4434 | 0.9457 | 0.2533 | 0.0035 | 0.0077 | 0.0081 | 0.0064 | 0.51 |
| O a | 0.2822 | 0.8640 | 0.7545 | 0.0035 | 0.0073 | 0.0074 | 0.0061 | 0.48 |
| O a | 0.9088 | 0.9290 | 0.8776 | 0.0028 | 0.0079 | 0.0084 | 0.0063 | 0.50 |
| O a | 0.1991 | 0.8234 | 0.0015 | 0.0033 | 0.0072 | 0.0075 | 0.0060 | 0.47 |
| O a | 0.7867 | 0.1184 | 0.2509 | 0.0037 | 0.0075 | 0.0080 | 0.0064 | 0.50 |
| O a | 0.9854 | 0.4733 | 0.6354 | 0.0051 | 0.0081 | 0.0090 | 0.0074 | 0.58 |
| O a | 0.9533 | 0.7004 | 0.7509 | 0.0035 | 0.0072 | 0.0077 | 0.0062 | 0.49 |
| O a | 0.8254 | 0.3878 | 0.1227 | 0.0029 | 0.0080 | 0.0083 | 0.0064 | 0.51 |
| O a | 0.5320 | 0.9921 | 0.0032 | 0.0033 | 0.0072 | 0.0075 | 0.0060 | 0.47 |
| O a | 0.0490 | 0.2526 | 0.4950 | 0.0043 | 0.0049 | 0.0088 | 0.0060 | 0.47 |
| O a | 0.6841 | 0.0643 | 0.5046 | 0.0042 | 0.0047 | 0.0088 | 0.0059 | 0.46 |
| O a | 0.0813 | 0.5138 | 0.3610 | 0.0037 | 0.0070 | 0.0079 | 0.0062 | 0.49 |
| O a | 0.1153 | 0.2848 | 0.2455 | 0.0035 | 0.0073 | 0.0075 | 0.0061 | 0.48 |
| O a | 0.9467 | 0.1983 | 0.7496 | 0.0036 | 0.0074 | 0.0080 | 0.0063 | 0.50 |
| O a | 0.5749 | 0.2619 | 0.8759 | 0.0030 | 0.0078 | 0.0083 | 0.0064 | 0.50 |
| O a | 0.8666 | 0.1583 | 0.0003 | 0.0036 | 0.0072 | 0.0075 | 0.0061 | 0.48 |
| O a | 0.4528 | 0.4528 | 0.2456 | 0.0035 | 0.0071 | 0.0073 | 0.0060 | 0.47 |
| O a | 0.6535 | 0.8032 | 0.6389 | 0.0037 | 0.0070 | 0.0079 | 0.0062 | 0.49 |
| O a | 0.6185 | 0.0319 | 0.7548 | 0.0034 | 0.0072 | 0.0074 | 0.0060 | 0.47 |
| O a | 0.4928 | 0.7224 | 0.1233 | 0.0029 | 0.0080 | 0.0081 | 0.0063 | 0.50 |
| O a | 0.2015 | 0.3241 | 0.9974 | 0.0034 | 0.0073 | 0.0076 | 0.0061 | 0.48 |
| O a | 0.7179 | 0.5836 | 0.5006 | 0.0048 | 0.0049 | 0.0095 | 0.0064 | 0.50 |
| O a | 0.3514 | 0.4025 | 0.4947 | 0.0043 | 0.0046 | 0.0088 | 0.0059 | 0.47 |
| O a | 0.7492 | 0.8437 | 0.3649 | 0.0054 | 0.0079 | 0.0090 | 0.0074 | 0.59 |
| O a | 0.7813 | 0.6169 | 0.2497 | 0.0036 | 0.0072 | 0.0077 | 0.0062 | 0.49 |
| O a | 0.6177 | 0.5320 | 0.7509 | 0.0035 | 0.0074 | 0.0080 | 0.0063 | 0.50 |
| O a | 0.2412 | 0.5940 | 0.8764 | 0.0029 | 0.0080 | 0.0081 | 0.0063 | 0.50 |
| O a | 0.5347 | 0.4929 | 0.9982 | 0.0036 | 0.0073 | 0.0076 | 0.0061 | 0.48 |
| O a | 0.1173 | 0.7847 | 0.2495 | 0.0035 | 0.0075 | 0.0080 | 0.0063 | 0.50 |
| O a | 0.3242 | 0.1325 | 0.6363 | 0.0038 | 0.0071 | 0.0087 | 0.0065 | 0.52 |
| O a | 0.2904 | 0.3703 | 0.7458 | 0.0038 | 0.0077 | 0.0082 | 0.0065 | 0.52 |
| K a | 0.9109 | 0.4294 | 0.8756 | 0.0069 | 0.0071 | 0.0071 | 0.0070 | 0.56 |
| K a | 0.8242 | 0.8877 | 0.1253 | 0.0068 | 0.0070 | 0.0072 | 0.0070 | 0.55 |
| K a | 0.4055 | 0.6788 | 0.3722 | 0.0082 | 0.0089 | 0.0102 | 0.0091 | 0.72 |
| K a | 0.3291 | 0.6375 | 0.6295 | 0.0081 | 0.0088 | 0.0102 | 0.0090 | 0.71 |
| K a | 0.5767 | 0.7614 | 0.8754 | 0.0067 | 0.0068 | 0.0071 | 0.0069 | 0.54 |
| K a | 0.4916 | 0.2249 | 0.1232 | 0.0066 | 0.0071 | 0.0073 | 0.0070 | 0.55 |
| K a | 0.0699 | 0.0176 | 0.3714 | 0.0082 | 0.0083 | 0.0109 | 0.0091 | 0.72 |
| K a | 0.9905 | 0.9633 | 0.6297 | 0.0084 | 0.0088 | 0.0103 | 0.0092 | 0.72 |
| K a | 0.2435 | 0.0930 | 0.8769 | 0.0066 | 0.0071 | 0.0073 | 0.0070 | 0.55 |
| K a | 0.1587 | 0.5550 | 0.1253 | 0.0066 | 0.0069 | 0.0073 | 0.0069 | 0.55 |
| K a | 0.7438 | 0.3534 | 0.3711 | 0.0084 | 0.0091 | 0.0103 | 0.0093 | 0.73 |
| K a | 0.6643 | 0.2996 | 0.6294 | 0.0082 | 0.0083 | 0.0111 | 0.0092 | 0.73 |
| Nb a | 0.5667 | 0.0255 | 0.3666 | 0.0028 | 0.0035 | 0.0038 | 0.0034 | 0.27 |
| Nb a | 0.4160 | 0.4325 | 0.8776 | 0.0031 | 0.0032 | 0.0039 | 0.0034 | 0.27 |
| Nb a | 0.6603 | 0.5558 | 0.1285 | 0.0032 | 0.0036 | 0.0049 | 0.0039 | 0.31 |
| Nb a | 0.1689 | 0.2917 | 0.6346 | 0.0028 | 0.0035 | 0.0038 | 0.0034 | 0.27 |
| Ru a | 0.8307 | 0.6296 | 0.6319 | 0.0029 | 0.0033 | 0.0037 | 0.0033 | 0.26 |
| Ru a | 0.2361 | 0.3541 | 0.3677 | 0.0026 | 0.0029 | 0.0043 | 0.0033 | 0.26 |
| Ru a | 0.4963 | 0.9617 | 0.6332 | 0.0026 | 0.0029 | 0.0041 | 0.0032 | 0.25 |
| Ru a | 0.9052 | 0.6878 | 0.3696 | 0.0029 | 0.0033 | 0.0038 | 0.0033 | 0.26 |
| Ta a | 0.0745 | 0.7614 | 0.8754 | 0.0030 | 0.0037 | 0.0044 | 0.0037 | 0.29 |
| Ta a | 0.3213 | 0.8859 | 0.1241 | 0.0029 | 0.0035 | 0.0037 | 0.0034 | 0.27 |
| Ta a | 0.7381 | 0.0930 | 0.8777 | 0.0029 | 0.0036 | 0.0040 | 0.0035 | 0.28 |
| Ta a | 0.9966 | 0.2239 | 0.1218 | 0.0029 | 0.0033 | 0.0039 | 0.0034 | 0.27 |

| T (K) | Mean U of O | Mean U of K | Mean U of Nb | Mean U of Ru | Mean U of Ta |
| --- | --- | --- | --- | --- | --- |
| 0 | 0.0032 | 0.0027 | 0.0010 | 0.0009 | 0.0007 |
| 100 | 0.0036 | 0.0035 | 0.0015 | 0.0014 | 0.0013 |
| 200 | 0.0048 | 0.0056 | 0.0024 | 0.0023 | 0.0024 |
| 300 | 0.0063 | 0.0081 | 0.0035 | 0.0033 | 0.0035 |
| 400 | 0.0079 | 0.0105 | 0.0046 | 0.0043 | 0.0046 |
| 600 | 0.0114 | 0.0156 | 0.0068 | 0.0064 | 0.0069 |
| 900 | 0.0168 | 0.0233 | 0.0101 | 0.0095 | 0.0103 |

#### The strongest X-ray line, worked through

For 1 −2 0, d = 3.9647 Å, so 2θ = 22.41° and sin θ/λ = 0.1261 per Å. Each element's sum is over its atoms in the calculated cell of 60, and holds their phases and thermal factors.

| Element | f (electrons) | Sum, real part | Imaginary part |
| --- | --- | --- | --- |
| O | 6.86 | −11.238 | −3.680 |
| K | 15.96 | 11.265 | 3.695 |
| Nb | 36.20 | −3.741 | −1.222 |
| Ru | 39.32 | −3.751 | −1.230 |
| Ta | 66.94 | −3.786 | −1.245 |

Adding f times each sum gives |F| = 456.4 electrons. The line's strength is |F|² times the number of equivalent reflections, 2, times the Lorentz and polarisation factor (1 + cos²2θ)/(sin²θ·cos θ) = 50.1. Neutrons have the same form without the factor 1 + cos²2θ.

#### Lines

From 2θ = 3.1° to 70°, 125 distinct reflections reach 1% of the strongest for X-rays or for neutrons. Reflections that overlap are listed apart.

| h k l | d (Å) | 2θ (°) | Equivalents | X-ray F (electrons) | X-ray strength (strongest = 100) | Neutron F (fm) | Neutron strength (strongest = 100) |
| --- | --- | --- | --- | --- | --- | --- | --- |
| 0 0 1 | 11.3888 | 7.76 | 2 | 98.0 | 40.0 | 4.4 | 0.5 |
| 0 1 0 | 9.6589 | 9.15 | 2 | 55.0 | 9.0 | 1.5 | 0.0 |
| 0 1 −1 | 6.9119 | 12.80 | 2 | 64.4 | 6.3 | 1.4 | 0.0 |
| 1 0 0 | 6.7829 | 13.04 | 2 | 45.3 | 3.0 | 0.3 | 0.0 |
| 1 −1 0 | 5.5939 | 15.83 | 2 | 53.9 | 2.9 | 1.2 | 0.0 |
| 1 1 1 | 5.5103 | 16.07 | 2 | 59.2 | 3.3 | 33.5 | 7.5 |
| 1 1 0 | 5.5089 | 16.08 | 2 | 61.8 | 3.6 | 33.4 | 7.5 |
| 1 0 −1 | 5.3706 | 16.49 | 2 | 66.5 | 4.0 | 1.3 | 0.0 |
| 1 0 2 | 4.8721 | 18.19 | 2 | 40.7 | 1.2 | 0.7 | 0.0 |
| −1 1 1 | 4.8571 | 18.25 | 2 | 62.5 | 2.9 | 1.1 | 0.0 |
| 0 2 0 | 4.8295 | 18.36 | 2 | 45.7 | 1.5 | 0.1 | 0.0 |
| 1 1 2 | 4.5484 | 19.50 | 2 | 325.3 | 67.8 | 71.2 | 23.3 |
| 1 1 −1 | 4.5460 | 19.51 | 2 | 324.7 | 67.5 | 71.5 | 23.5 |
| 0 2 −1 | 4.2413 | 20.93 | 2 | 63.1 | 2.2 | 0.5 | 0.0 |
| 1 0 −2 | 3.9834 | 22.30 | 2 | 45.7 | 1.0 | 0.4 | 0.0 |
| 1 −2 0 | 3.9647 | 22.41 | 2 | 456.4 | 100.0 | 108.2 | 41.1 |
| 1 −2 1 | 3.7501 | 23.71 | 2 | 109.3 | 5.1 | 4.5 | 0.1 |
| −1 2 1 | 3.7386 | 23.78 | 2 | 60.9 | 1.6 | 5.5 | 0.1 |
| 0 1 3 | 3.7114 | 23.96 | 2 | 57.2 | 1.4 | 0.9 | 0.0 |
| 1 0 3 | 3.6405 | 24.43 | 2 | 66.9 | 1.8 | 2.1 | 0.0 |
| 1 2 2 | 3.6278 | 24.52 | 2 | 60.7 | 1.5 | 0.7 | 0.0 |
| 1 1 3 | 3.5543 | 25.03 | 2 | 343.3 | 44.9 | 73.9 | 15.5 |
| 1 1 −2 | 3.5523 | 25.05 | 2 | 343.5 | 44.9 | 73.3 | 15.2 |
| 1 −1 3 | 3.2759 | 27.20 | 2 | 57.9 | 1.1 | 0.9 | 0.0 |
| 2 1 1 | 3.2718 | 27.23 | 2 | 62.6 | 1.2 | 2.1 | 0.0 |
| 2 −1 1 | 3.2202 | 27.68 | 2 | 91.5 | 2.6 | 16.6 | 0.6 |
| 0 3 0 | 3.2196 | 27.68 | 2 | 94.2 | 2.7 | 16.4 | 0.6 |
| 2 −1 0 | 3.2163 | 27.71 | 2 | 118.7 | 4.3 | 22.2 | 1.1 |
| 0 3 1 | 3.2163 | 27.71 | 2 | 116.4 | 4.2 | 22.6 | 1.2 |
| 2 0 2 | 3.2127 | 27.75 | 2 | 58.3 | 1.0 | 2.7 | 0.0 |
| 0 2 3 | 3.2068 | 27.80 | 2 | 63.5 | 1.2 | 2.1 | 0.0 |
| 2 1 2 | 3.1069 | 28.71 | 2 | 62.3 | 1.1 | 1.7 | 0.0 |
| 2 −1 2 | 2.9932 | 29.83 | 2 | 394.2 | 40.8 | 34.9 | 2.5 |
| 0 3 −1 | 2.9922 | 29.84 | 2 | 394.1 | 40.8 | 35.4 | 2.6 |
| 0 3 2 | 2.9842 | 29.92 | 2 | 475.0 | 58.9 | 52.1 | 5.5 |
| −2 1 1 | 2.9838 | 29.92 | 2 | 474.8 | 58.8 | 52.2 | 5.5 |
| 0 0 4 | 2.8472 | 31.39 | 2 | 621.3 | 90.8 | 55.3 | 5.7 |
| 2 2 1 | 2.8391 | 31.49 | 2 | 626.8 | 91.8 | 58.7 | 6.3 |
| 1 3 2 | 2.8277 | 31.62 | 2 | 65.9 | 1.0 | 3.9 | 0.0 |
| 1 1 4 | 2.8239 | 31.66 | 2 | 45.4 | 0.5 | 27.1 | 1.3 |
| 1 1 −3 | 2.8225 | 31.67 | 2 | 44.3 | 0.5 | 28.3 | 1.5 |
| 2 2 2 | 2.7551 | 32.47 | 2 | 83.7 | 1.5 | 1.4 | 0.0 |
| 2 2 0 | 2.7544 | 32.48 | 2 | 87.9 | 1.7 | 2.7 | 0.0 |
| −1 2 3 | 2.7353 | 32.71 | 2 | 79.2 | 1.3 | 5.6 | 0.1 |
| 2 −1 3 | 2.6516 | 33.78 | 2 | 482.4 | 46.7 | 39.1 | 2.5 |
| 0 3 −2 | 2.6507 | 33.79 | 2 | 481.8 | 46.6 | 38.2 | 2.4 |
| 0 3 3 | 2.6414 | 33.91 | 2 | 409.6 | 33.4 | 23.1 | 0.9 |
| −2 1 2 | 2.6408 | 33.92 | 2 | 409.6 | 33.4 | 22.7 | 0.8 |
| 1 −2 4 | 2.3180 | 38.82 | 2 | 145.6 | 3.1 | 164.4 | 33.8 |
| 3 0 1 | 2.3084 | 38.99 | 2 | 154.3 | 3.5 | 162.8 | 32.9 |
| 1 4 1 | 2.3082 | 38.99 | 2 | 154.7 | 3.5 | 162.6 | 32.8 |
| −1 2 4 | 2.3073 | 39.01 | 2 | 157.6 | 3.6 | 162.0 | 32.5 |
| 2 −1 4 | 2.3048 | 39.05 | 2 | 92.1 | 1.2 | 12.4 | 0.2 |
| 0 3 −3 | 2.3040 | 39.06 | 2 | 90.8 | 1.2 | 13.7 | 0.2 |
| 0 0 5 | 2.2778 | 39.53 | 2 | 135.2 | 2.6 | 20.0 | 0.5 |
| 3 0 2 | 2.2639 | 39.79 | 2 | 94.1 | 1.2 | 1.1 | 0.0 |
| 1 4 0 | 2.2633 | 39.80 | 2 | 98.7 | 1.4 | 0.8 | 0.0 |
| 2 2 5 | 2.0110 | 45.05 | 2 | 776.6 | 64.0 | 322.7 | 100.0 |
| 2 2 −3 | 2.0098 | 45.07 | 2 | 776.2 | 63.8 | 322.7 | 99.9 |
| 2 −4 0 | 1.9824 | 45.73 | 2 | 768.5 | 60.5 | 324.3 | 98.4 |
| 1 −2 5 | 1.9792 | 45.81 | 2 | 118.0 | 1.4 | 3.8 | 0.0 |
| 2 −4 1 | 1.9546 | 46.42 | 2 | 149.2 | 2.2 | 21.4 | 0.4 |
| 1 1 6 | 1.9457 | 46.64 | 2 | 219.0 | 4.7 | 41.8 | 1.6 |
| 1 1 −5 | 1.9450 | 46.66 | 2 | 217.4 | 4.6 | 41.1 | 1.5 |
| 3 −3 0 | 1.8646 | 48.80 | 2 | 50.3 | 0.2 | 34.6 | 1.0 |
| −1 5 1 | 1.8646 | 48.80 | 2 | 48.5 | 0.2 | 35.0 | 1.0 |
| 3 3 3 | 1.8368 | 49.59 | 2 | 243.6 | 5.1 | 45.2 | 1.7 |
| 3 3 0 | 1.8363 | 49.60 | 2 | 241.1 | 5.0 | 45.4 | 1.7 |
| 3 −3 2 | 1.8193 | 50.10 | 2 | 214.8 | 3.8 | 60.4 | 2.9 |
| 1 −5 1 | 1.8190 | 50.11 | 2 | 214.4 | 3.8 | 61.1 | 3.0 |
| −1 5 2 | 1.8153 | 50.22 | 2 | 306.5 | 7.8 | 79.3 | 5.0 |
| −3 3 1 | 1.8152 | 50.22 | 2 | 305.5 | 7.7 | 79.2 | 5.0 |
| 3 0 5 | 1.7960 | 50.79 | 2 | 360.9 | 10.5 | 104.6 | 8.6 |
| 1 4 −3 | 1.7951 | 50.82 | 2 | 360.8 | 10.5 | 104.6 | 8.6 |
| 1 4 5 | 1.7909 | 50.95 | 2 | 371.7 | 11.1 | 107.6 | 9.0 |
| 3 0 −3 | 1.7902 | 50.97 | 2 | 371.1 | 11.0 | 107.4 | 9.0 |
| 2 2 6 | 1.7771 | 51.37 | 2 | 128.6 | 1.3 | 26.7 | 0.6 |
| 2 2 −4 | 1.7762 | 51.40 | 2 | 129.1 | 1.3 | 24.5 | 0.5 |
| 2 −1 6 | 1.7499 | 52.23 | 2 | 285.1 | 6.2 | 23.3 | 0.4 |
| 0 3 −5 | 1.7494 | 52.25 | 2 | 283.7 | 6.1 | 22.4 | 0.4 |
| 3 3 4 | 1.7482 | 52.29 | 2 | 299.0 | 6.8 | 97.1 | 7.0 |
| 3 3 −1 | 1.7475 | 52.31 | 2 | 301.3 | 6.9 | 97.4 | 7.1 |
| 0 3 6 | 1.7435 | 52.44 | 2 | 352.7 | 9.3 | 40.6 | 1.2 |
| −2 1 5 | 1.7431 | 52.45 | 2 | 351.6 | 9.3 | 40.0 | 1.2 |
| 3 −3 3 | 1.7342 | 52.74 | 2 | 320.0 | 7.6 | 81.0 | 4.8 |
| 1 −5 2 | 1.7338 | 52.75 | 2 | 320.1 | 7.6 | 80.0 | 4.7 |
| −1 5 3 | 1.7284 | 52.93 | 2 | 237.9 | 4.2 | 63.7 | 3.0 |
| −3 3 2 | 1.7283 | 52.94 | 2 | 238.6 | 4.2 | 63.7 | 3.0 |
| 1 1 7 | 1.6745 | 54.78 | 2 | 315.5 | 6.8 | 97.1 | 6.5 |
| 1 1 −6 | 1.6740 | 54.80 | 2 | 316.8 | 6.8 | 98.2 | 6.7 |
| 4 1 3 | 1.6674 | 55.03 | 2 | 305.0 | 6.3 | 10.8 | 0.1 |
| 2 5 0 | 1.6669 | 55.05 | 2 | 303.4 | 6.2 | 10.8 | 0.1 |
| 2 5 3 | 1.6658 | 55.09 | 2 | 368.2 | 9.1 | 27.2 | 0.5 |
| 4 1 0 | 1.6656 | 55.10 | 2 | 367.1 | 9.0 | 27.6 | 0.5 |
| 3 3 5 | 1.6365 | 56.16 | 2 | 48.2 | 0.1 | 43.8 | 1.3 |
| 3 3 −2 | 1.6357 | 56.19 | 2 | 40.7 | 0.1 | 42.4 | 1.2 |
| 2 −4 4 | 1.6306 | 56.38 | 2 | 486.4 | 15.1 | 51.2 | 1.7 |
| 4 −2 1 | 1.6254 | 56.58 | 2 | 501.1 | 15.9 | 56.8 | 2.1 |
| 0 6 1 | 1.6253 | 56.58 | 2 | 501.0 | 15.9 | 56.9 | 2.1 |
| −2 4 4 | 1.6231 | 56.66 | 2 | 508.0 | 16.2 | 56.1 | 2.1 |
| 4 −2 2 | 1.6101 | 57.16 | 2 | 131.9 | 1.1 | 14.1 | 0.1 |
| 0 6 0 | 1.6098 | 57.18 | 2 | 135.0 | 1.1 | 15.3 | 0.2 |
| 4 1 4 | 1.6008 | 57.53 | 2 | 414.3 | 10.4 | 63.3 | 2.6 |
| 2 5 −1 | 1.6001 | 57.55 | 2 | 415.3 | 10.5 | 63.7 | 2.6 |
| 2 5 4 | 1.5984 | 57.62 | 2 | 356.9 | 7.7 | 48.3 | 1.5 |
| 4 1 −1 | 1.5980 | 57.64 | 2 | 358.0 | 7.8 | 48.4 | 1.5 |
| 2 −1 7 | 1.5452 | 59.80 | 2 | 425.9 | 10.1 | 51.0 | 1.6 |
| 0 3 −6 | 1.5447 | 59.82 | 2 | 426.9 | 10.2 | 52.4 | 1.7 |
| 0 3 7 | 1.5399 | 60.03 | 2 | 376.0 | 7.8 | 37.9 | 0.9 |
| −2 1 6 | 1.5396 | 60.04 | 2 | 376.6 | 7.8 | 38.6 | 0.9 |
| 2 −4 5 | 1.4990 | 61.84 | 2 | 175.3 | 1.6 | 33.3 | 0.6 |
| 0 0 8 | 1.4236 | 65.52 | 2 | 614.4 | 17.2 | 307.7 | 50.1 |
| 4 4 2 | 1.4195 | 65.73 | 2 | 622.6 | 17.6 | 310.6 | 50.8 |
| 4 −2 5 | 1.4143 | 66.00 | 2 | 603.6 | 16.4 | 307.8 | 49.6 |
| 0 6 −3 | 1.4138 | 66.03 | 2 | 603.0 | 16.3 | 307.7 | 49.5 |
| 0 6 5 | 1.4093 | 66.27 | 2 | 623.4 | 17.3 | 313.5 | 51.1 |
| −4 2 3 | 1.4090 | 66.28 | 2 | 623.3 | 17.3 | 313.7 | 51.2 |
| 3 3 7 | 1.3974 | 66.90 | 2 | 204.2 | 1.8 | 61.6 | 1.9 |
| 3 3 −4 | 1.3967 | 66.94 | 2 | 202.0 | 1.8 | 62.7 | 2.0 |
| −1 5 6 | 1.3854 | 67.56 | 2 | 234.4 | 2.3 | 51.3 | 1.3 |
| −3 3 5 | 1.3852 | 67.57 | 2 | 233.2 | 2.3 | 50.9 | 1.3 |
| 5 −1 3 | 1.3482 | 69.69 | 2 | 173.5 | 1.2 | 35.8 | 0.6 |
| 1 7 0 | 1.3479 | 69.71 | 2 | 170.9 | 1.2 | 35.7 | 0.6 |
| 1 7 3 | 1.3465 | 69.79 | 2 | 252.6 | 2.6 | 54.1 | 1.4 |
| 5 −1 0 | 1.3464 | 69.80 | 2 | 250.4 | 2.5 | 54.6 | 1.4 |

### Limits

As a test, six supercells were drawn from the harmonic phonons' own distribution of displacements, with zero-point motion. This is the rms force that the harmonic constants miss in them, as a share of the whole, at the first of 100, 300 and 600 K where it passes 40%. The test's supercell is smaller than the phonons', and has harmonic constants of its own. A large share need not shift an element's mean frequency much.

| T (K) | All atoms of ordering F2-68 | O | K | Nb | Ta | Ru |
| --- | --- | --- | --- | --- | --- | --- |
| 300 | 33% | 29% | 22% | 41% | 44% | 28% |
| 600 | 45% | 43% | 31% | 56% | 53% | 35% |

| T (K) | All atoms of ordering F2-1 | O | K | Nb | Ru | Ta |
| --- | --- | --- | --- | --- | --- | --- |
| 300 | 30% | 26% | 22% | 33% | 26% | 45% |

Texture, absorption, anomalous scattering and diffuse scattering are left out. Each ordering is periodic, so lines that come only from its order would be weaker, broader or absent in a disordered sample. The neutron pattern is the nuclei's alone, with no magnetic lines. In ordering F2-68 45% of the rms force at 600 K isn't harmonic, so its values at that temperature and above are rough. For Ta in ordering F2-68 44% of the rms force isn't harmonic at 300 K, so that element's motion is rough from there. For Ta in ordering F2-1 45% of the rms force isn't harmonic at 300 K, so that element's motion is rough from there. No separate long-range electric term is added to the phonons, so the splitting of longitudinal from transverse optical modes is missing at Γ and rough near it.

## Local structure and the atoms' vibrations of polymorph F2

The phonons here are calculated in the learned interatomic potential that was used for the structure search.

Total scattering and X-ray absorption fine structure see distances between atoms, blurred by vibration. Neighbours tend to move together, so the blur is less than their separate motions would give. For two atoms joined by the unit vector d, the mean square relative displacement is σ² = d·U₁·d + d·U₂·d − 2⟨(d·u₁)(d·u₂)⟩, where U is an atom's own mean square displacement and the last term is summed over all the phonons with their phases.

Polymorph F2 is an ensemble of orderings. This covers ordering F2-68 (P1, 60 atoms) and ordering F2-1 (P1, 60 atoms), which stand for 46% and 45% of its weight at 300 K, each for itself and for any uncalculated orderings that are assigned to it.

### Ordering F2-68

The phonons are the learned potential's, from a supercell of 3420 atoms and a mesh of 8×6×6 wave vectors. Distances are those of its static structure, with no thermal expansion.

#### Near contacts

Each row is a set of contacts that symmetry makes equal, in the first shell of its two elements. Two elements are listed if their shortest distance is within 1.25 times the larger of their nearest-neighbour distances. A shell ends at the widest gap in their distances that begins within 1.35 times the shortest. σ² is in Å². The last column is the share of the two atoms' separate motion at 300 K that their moving together removes.

| Pair | Length (Å) | In the primitive cell | σ² at 20 K | σ² at 100 K | σ² at 200 K | σ² at 300 K | σ² at 450 K | σ² at 600 K | Correlation |
| --- | --- | --- | --- | --- | --- | --- | --- | --- | --- |
| K–O | 2.698 | 1 | 0.0058 | 0.0064 | 0.0088 | 0.0118 | 0.0168 | 0.0220 | 26% |
| K–O | 2.702 | 1 | 0.0058 | 0.0064 | 0.0088 | 0.0118 | 0.0168 | 0.0220 | 25% |
| K–O | 2.720 | 1 | 0.0056 | 0.0062 | 0.0083 | 0.0112 | 0.0158 | 0.0207 | 25% |
| K–O | 2.726 | 1 | 0.0057 | 0.0062 | 0.0085 | 0.0114 | 0.0161 | 0.0211 | 23% |
| K–O | 2.732 | 1 | 0.0058 | 0.0065 | 0.0091 | 0.0123 | 0.0175 | 0.0229 | 24% |
| K–O | 2.734 | 1 | 0.0060 | 0.0067 | 0.0094 | 0.0128 | 0.0182 | 0.0238 | 22% |
| K–O | 2.735 | 1 | 0.0055 | 0.0060 | 0.0081 | 0.0109 | 0.0154 | 0.0200 | 22% |
| K–O | 2.738 | 1 | 0.0054 | 0.0060 | 0.0081 | 0.0108 | 0.0153 | 0.0199 | 21% |
| K–O | 2.743 | 1 | 0.0058 | 0.0065 | 0.0091 | 0.0123 | 0.0175 | 0.0229 | 24% |
| K–O | 2.744 | 1 | 0.0061 | 0.0068 | 0.0096 | 0.0130 | 0.0186 | 0.0243 | 22% |
| K–O | 2.747 | 1 | 0.0055 | 0.0060 | 0.0081 | 0.0108 | 0.0153 | 0.0199 | 22% |
| K–O | 2.753 | 1 | 0.0055 | 0.0060 | 0.0081 | 0.0109 | 0.0153 | 0.0200 | 22% |
| K–O | 2.773 | 1 | 0.0057 | 0.0063 | 0.0085 | 0.0114 | 0.0162 | 0.0211 | 18% |
| K–O | 2.773 | 1 | 0.0057 | 0.0063 | 0.0086 | 0.0115 | 0.0163 | 0.0213 | 19% |
| K–O | 2.774 | 1 | 0.0062 | 0.0071 | 0.0101 | 0.0138 | 0.0197 | 0.0258 | 20% |
| K–O | 2.775 | 1 | 0.0060 | 0.0067 | 0.0094 | 0.0128 | 0.0183 | 0.0240 | 19% |
| K–O | 2.776 | 1 | 0.0059 | 0.0065 | 0.0089 | 0.0120 | 0.0171 | 0.0223 | 16% |
| K–O | 2.778 | 1 | 0.0058 | 0.0064 | 0.0088 | 0.0118 | 0.0168 | 0.0219 | 16% |
| K–O | 2.779 | 1 | 0.0060 | 0.0067 | 0.0093 | 0.0126 | 0.0179 | 0.0234 | 16% |
| K–O | 2.780 | 1 | 0.0063 | 0.0072 | 0.0102 | 0.0140 | 0.0201 | 0.0263 | 15% |
| K–O | 2.780 | 1 | 0.0057 | 0.0062 | 0.0085 | 0.0114 | 0.0162 | 0.0211 | 18% |
| K–O | 2.781 | 1 | 0.0062 | 0.0071 | 0.0102 | 0.0140 | 0.0200 | 0.0263 | 20% |
| K–O | 2.783 | 1 | 0.0060 | 0.0068 | 0.0095 | 0.0129 | 0.0185 | 0.0242 | 19% |
| K–O | 2.784 | 1 | 0.0059 | 0.0065 | 0.0090 | 0.0122 | 0.0173 | 0.0226 | 15% |
| K–O | 2.784 | 1 | 0.0059 | 0.0065 | 0.0090 | 0.0121 | 0.0172 | 0.0225 | 15% |
| K–O | 2.785 | 1 | 0.0062 | 0.0069 | 0.0097 | 0.0131 | 0.0188 | 0.0246 | 15% |
| K–O | 2.785 | 1 | 0.0059 | 0.0065 | 0.0089 | 0.0121 | 0.0172 | 0.0224 | 15% |
| K–O | 2.786 | 1 | 0.0059 | 0.0065 | 0.0090 | 0.0122 | 0.0174 | 0.0227 | 15% |
| K–O | 2.786 | 1 | 0.0063 | 0.0072 | 0.0103 | 0.0141 | 0.0202 | 0.0264 | 14% |
| K–O | 2.790 | 1 | 0.0060 | 0.0066 | 0.0092 | 0.0124 | 0.0177 | 0.0232 | 15% |
| K–O | 2.791 | 1 | 0.0062 | 0.0070 | 0.0099 | 0.0136 | 0.0194 | 0.0254 | 16% |
| K–O | 2.792 | 1 | 0.0062 | 0.0072 | 0.0103 | 0.0141 | 0.0201 | 0.0264 | 18% |
| K–O | 2.793 | 1 | 0.0059 | 0.0065 | 0.0090 | 0.0122 | 0.0174 | 0.0227 | 15% |
| K–O | 2.793 | 1 | 0.0062 | 0.0069 | 0.0097 | 0.0133 | 0.0189 | 0.0248 | 14% |
| K–O | 2.794 | 1 | 0.0059 | 0.0065 | 0.0090 | 0.0122 | 0.0174 | 0.0227 | 16% |
| K–O | 2.795 | 1 | 0.0058 | 0.0065 | 0.0089 | 0.0120 | 0.0171 | 0.0223 | 17% |
| K–O | 2.795 | 1 | 0.0060 | 0.0066 | 0.0092 | 0.0124 | 0.0177 | 0.0231 | 14% |
| K–O | 2.795 | 1 | 0.0063 | 0.0074 | 0.0107 | 0.0147 | 0.0211 | 0.0277 | 17% |
| K–O | 2.796 | 1 | 0.0062 | 0.0072 | 0.0103 | 0.0141 | 0.0203 | 0.0266 | 17% |
| K–O | 2.796 | 1 | 0.0058 | 0.0064 | 0.0088 | 0.0119 | 0.0169 | 0.0221 | 15% |
| K–O | 2.796 | 1 | 0.0059 | 0.0065 | 0.0090 | 0.0122 | 0.0173 | 0.0226 | 17% |
| K–O | 2.796 | 1 | 0.0063 | 0.0074 | 0.0107 | 0.0147 | 0.0211 | 0.0277 | 16% |
| K–O | 2.797 | 1 | 0.0058 | 0.0065 | 0.0090 | 0.0121 | 0.0172 | 0.0225 | 16% |
| K–O | 2.797 | 1 | 0.0060 | 0.0067 | 0.0093 | 0.0126 | 0.0180 | 0.0235 | 14% |
| K–O | 2.798 | 1 | 0.0059 | 0.0065 | 0.0091 | 0.0123 | 0.0175 | 0.0228 | 16% |
| K–O | 2.799 | 1 | 0.0059 | 0.0065 | 0.0090 | 0.0122 | 0.0173 | 0.0226 | 14% |
| K–O | 2.799 | 1 | 0.0062 | 0.0071 | 0.0102 | 0.0140 | 0.0201 | 0.0263 | 18% |
| K–O | 2.800 | 1 | 0.0064 | 0.0073 | 0.0106 | 0.0145 | 0.0209 | 0.0274 | 18% |
| K–O | 2.800 | 1 | 0.0061 | 0.0067 | 0.0094 | 0.0127 | 0.0181 | 0.0237 | 15% |
| K–O | 2.800 | 1 | 0.0063 | 0.0072 | 0.0104 | 0.0142 | 0.0203 | 0.0267 | 12% |
| K–O | 2.801 | 1 | 0.0060 | 0.0067 | 0.0093 | 0.0125 | 0.0179 | 0.0234 | 14% |
| K–O | 2.801 | 1 | 0.0063 | 0.0072 | 0.0104 | 0.0143 | 0.0205 | 0.0269 | 17% |
| K–O | 2.801 | 1 | 0.0062 | 0.0069 | 0.0097 | 0.0132 | 0.0188 | 0.0246 | 14% |
| K–O | 2.801 | 1 | 0.0060 | 0.0067 | 0.0093 | 0.0126 | 0.0179 | 0.0235 | 15% |
| K–O | 2.801 | 1 | 0.0059 | 0.0066 | 0.0092 | 0.0124 | 0.0177 | 0.0231 | 16% |
| K–O | 2.802 | 1 | 0.0061 | 0.0067 | 0.0093 | 0.0126 | 0.0180 | 0.0236 | 14% |
| K–O | 2.802 | 1 | 0.0060 | 0.0067 | 0.0092 | 0.0125 | 0.0178 | 0.0233 | 14% |
| K–O | 2.802 | 1 | 0.0059 | 0.0065 | 0.0091 | 0.0123 | 0.0175 | 0.0228 | 17% |
| K–O | 2.802 | 1 | 0.0059 | 0.0065 | 0.0091 | 0.0123 | 0.0174 | 0.0228 | 16% |
| K–O | 2.803 | 1 | 0.0062 | 0.0069 | 0.0097 | 0.0133 | 0.0189 | 0.0248 | 14% |
| K–O | 2.804 | 1 | 0.0060 | 0.0066 | 0.0092 | 0.0125 | 0.0177 | 0.0232 | 14% |
| K–O | 2.804 | 1 | 0.0063 | 0.0073 | 0.0104 | 0.0142 | 0.0204 | 0.0267 | 15% |
| K–O | 2.805 | 1 | 0.0060 | 0.0066 | 0.0092 | 0.0124 | 0.0177 | 0.0231 | 14% |
| K–O | 2.806 | 1 | 0.0064 | 0.0073 | 0.0105 | 0.0144 | 0.0207 | 0.0271 | 16% |
| K–O | 2.807 | 1 | 0.0061 | 0.0067 | 0.0093 | 0.0127 | 0.0181 | 0.0236 | 15% |
| K–O | 2.808 | 1 | 0.0059 | 0.0066 | 0.0092 | 0.0124 | 0.0176 | 0.0231 | 13% |
| K–O | 2.808 | 1 | 0.0062 | 0.0072 | 0.0103 | 0.0141 | 0.0202 | 0.0265 | 16% |
| K–O | 2.808 | 1 | 0.0060 | 0.0066 | 0.0092 | 0.0125 | 0.0178 | 0.0232 | 14% |
| K–O | 2.809 | 1 | 0.0060 | 0.0066 | 0.0092 | 0.0125 | 0.0178 | 0.0233 | 14% |
| K–O | 2.810 | 1 | 0.0060 | 0.0067 | 0.0093 | 0.0126 | 0.0179 | 0.0234 | 13% |
| K–O | 2.811 | 1 | 0.0062 | 0.0069 | 0.0096 | 0.0131 | 0.0187 | 0.0245 | 13% |
| K–O | 2.811 | 1 | 0.0060 | 0.0067 | 0.0093 | 0.0126 | 0.0179 | 0.0235 | 15% |
| K–O | 2.812 | 1 | 0.0064 | 0.0075 | 0.0108 | 0.0148 | 0.0213 | 0.0279 | 11% |
| K–O | 2.812 | 1 | 0.0060 | 0.0067 | 0.0093 | 0.0127 | 0.0181 | 0.0236 | 13% |
| K–O | 2.813 | 1 | 0.0060 | 0.0066 | 0.0092 | 0.0124 | 0.0177 | 0.0231 | 14% |
| K–O | 2.815 | 1 | 0.0065 | 0.0076 | 0.0110 | 0.0151 | 0.0217 | 0.0285 | 11% |
| K–O | 2.815 | 1 | 0.0060 | 0.0070 | 0.0099 | 0.0136 | 0.0194 | 0.0254 | 21% |
| K–O | 2.816 | 1 | 0.0062 | 0.0069 | 0.0097 | 0.0132 | 0.0188 | 0.0246 | 13% |
| K–O | 2.816 | 1 | 0.0061 | 0.0071 | 0.0102 | 0.0139 | 0.0199 | 0.0261 | 20% |
| K–O | 2.818 | 1 | 0.0061 | 0.0068 | 0.0095 | 0.0129 | 0.0183 | 0.0240 | 14% |
| K–O | 2.818 | 1 | 0.0059 | 0.0065 | 0.0091 | 0.0123 | 0.0175 | 0.0229 | 15% |
| K–O | 2.818 | 1 | 0.0064 | 0.0075 | 0.0110 | 0.0151 | 0.0218 | 0.0286 | 16% |
| K–O | 2.820 | 1 | 0.0063 | 0.0072 | 0.0103 | 0.0141 | 0.0202 | 0.0264 | 15% |
| K–O | 2.820 | 1 | 0.0061 | 0.0068 | 0.0096 | 0.0130 | 0.0186 | 0.0243 | 13% |
| K–O | 2.824 | 1 | 0.0061 | 0.0069 | 0.0096 | 0.0130 | 0.0186 | 0.0244 | 13% |
| K–O | 2.824 | 1 | 0.0066 | 0.0076 | 0.0110 | 0.0152 | 0.0218 | 0.0286 | 18% |
| K–O | 2.824 | 1 | 0.0066 | 0.0076 | 0.0111 | 0.0153 | 0.0220 | 0.0288 | 17% |
| K–O | 2.825 | 1 | 0.0063 | 0.0071 | 0.0101 | 0.0137 | 0.0197 | 0.0258 | 12% |
| K–O | 2.826 | 1 | 0.0062 | 0.0071 | 0.0102 | 0.0140 | 0.0201 | 0.0263 | 20% |
| K–O | 2.827 | 1 | 0.0060 | 0.0067 | 0.0093 | 0.0127 | 0.0181 | 0.0236 | 11% |
| K–O | 2.828 | 1 | 0.0059 | 0.0066 | 0.0092 | 0.0124 | 0.0177 | 0.0232 | 14% |
| K–O | 2.829 | 1 | 0.0059 | 0.0066 | 0.0092 | 0.0125 | 0.0178 | 0.0233 | 14% |
| K–O | 2.831 | 1 | 0.0064 | 0.0073 | 0.0106 | 0.0145 | 0.0208 | 0.0273 | 19% |
| K–O | 2.832 | 1 | 0.0066 | 0.0077 | 0.0113 | 0.0155 | 0.0223 | 0.0293 | 17% |
| K–O | 2.833 | 1 | 0.0065 | 0.0076 | 0.0112 | 0.0154 | 0.0222 | 0.0291 | 15% |
| K–O | 2.834 | 1 | 0.0062 | 0.0072 | 0.0104 | 0.0142 | 0.0204 | 0.0268 | 18% |
| K–O | 2.834 | 1 | 0.0064 | 0.0072 | 0.0102 | 0.0140 | 0.0200 | 0.0262 | 11% |
| K–O | 2.835 | 1 | 0.0066 | 0.0077 | 0.0112 | 0.0155 | 0.0223 | 0.0292 | 16% |
| K–O | 2.836 | 1 | 0.0060 | 0.0067 | 0.0094 | 0.0128 | 0.0182 | 0.0238 | 14% |
| K–O | 2.837 | 1 | 0.0061 | 0.0069 | 0.0097 | 0.0131 | 0.0188 | 0.0246 | 11% |
| K–O | 2.837 | 1 | 0.0064 | 0.0074 | 0.0107 | 0.0147 | 0.0211 | 0.0277 | 18% |
| K–O | 2.839 | 1 | 0.0057 | 0.0066 | 0.0095 | 0.0130 | 0.0185 | 0.0243 | 10% |
| K–O | 2.842 | 1 | 0.0057 | 0.0067 | 0.0096 | 0.0131 | 0.0187 | 0.0245 | 10% |
| K–O | 2.843 | 1 | 0.0063 | 0.0071 | 0.0101 | 0.0138 | 0.0197 | 0.0258 | 10% |
| K–O | 2.845 | 1 | 0.0065 | 0.0076 | 0.0111 | 0.0152 | 0.0219 | 0.0287 | 7% |
| K–O | 2.845 | 1 | 0.0065 | 0.0075 | 0.0109 | 0.0150 | 0.0216 | 0.0283 | 17% |
| K–O | 2.846 | 1 | 0.0064 | 0.0072 | 0.0102 | 0.0139 | 0.0199 | 0.0261 | 11% |
| K–O | 2.850 | 1 | 0.0063 | 0.0072 | 0.0102 | 0.0139 | 0.0199 | 0.0261 | 10% |
| K–O | 2.850 | 1 | 0.0063 | 0.0072 | 0.0102 | 0.0140 | 0.0200 | 0.0262 | 9% |
| K–O | 2.851 | 1 | 0.0058 | 0.0069 | 0.0100 | 0.0137 | 0.0196 | 0.0256 | 9% |
| K–O | 2.853 | 1 | 0.0065 | 0.0075 | 0.0108 | 0.0149 | 0.0214 | 0.0281 | 17% |
| K–O | 2.854 | 1 | 0.0063 | 0.0072 | 0.0102 | 0.0140 | 0.0200 | 0.0262 | 10% |
| K–O | 2.858 | 1 | 0.0056 | 0.0066 | 0.0095 | 0.0129 | 0.0185 | 0.0242 | 12% |
| K–O | 2.859 | 1 | 0.0059 | 0.0070 | 0.0101 | 0.0139 | 0.0199 | 0.0260 | 10% |
| K–O | 2.859 | 1 | 0.0062 | 0.0074 | 0.0109 | 0.0150 | 0.0216 | 0.0283 | 12% |
| K–O | 2.862 | 1 | 0.0063 | 0.0072 | 0.0102 | 0.0139 | 0.0200 | 0.0262 | 9% |
| K–O | 2.862 | 1 | 0.0059 | 0.0070 | 0.0101 | 0.0139 | 0.0199 | 0.0262 | 10% |
| K–O | 2.866 | 1 | 0.0060 | 0.0068 | 0.0095 | 0.0129 | 0.0184 | 0.0240 | 11% |
| K–O | 2.868 | 1 | 0.0057 | 0.0066 | 0.0094 | 0.0128 | 0.0183 | 0.0239 | 12% |
| K–O | 2.868 | 1 | 0.0058 | 0.0069 | 0.0101 | 0.0138 | 0.0198 | 0.0259 | 12% |
| K–O | 2.871 | 1 | 0.0062 | 0.0074 | 0.0109 | 0.0150 | 0.0216 | 0.0284 | 11% |
| K–O | 2.877 | 1 | 0.0063 | 0.0076 | 0.0113 | 0.0156 | 0.0224 | 0.0295 | 11% |
| K–O | 2.881 | 1 | 0.0058 | 0.0069 | 0.0100 | 0.0137 | 0.0196 | 0.0257 | 7% |
| K–O | 2.882 | 1 | 0.0063 | 0.0075 | 0.0111 | 0.0153 | 0.0220 | 0.0289 | 11% |
| K–O | 2.882 | 1 | 0.0062 | 0.0070 | 0.0098 | 0.0134 | 0.0191 | 0.0250 | 10% |
| K–O | 2.884 | 1 | 0.0061 | 0.0068 | 0.0096 | 0.0130 | 0.0186 | 0.0243 | 10% |
| K–O | 2.890 | 1 | 0.0059 | 0.0070 | 0.0103 | 0.0141 | 0.0202 | 0.0265 | 11% |
| K–O | 2.896 | 1 | 0.0061 | 0.0073 | 0.0108 | 0.0149 | 0.0214 | 0.0281 | 8% |
| K–O | 2.906 | 1 | 0.0062 | 0.0071 | 0.0100 | 0.0137 | 0.0196 | 0.0257 | 9% |
| K–O | 2.911 | 1 | 0.0061 | 0.0074 | 0.0109 | 0.0151 | 0.0217 | 0.0285 | 7% |
| K–O | 2.931 | 1 | 0.0061 | 0.0075 | 0.0112 | 0.0156 | 0.0224 | 0.0294 | 7% |
| K–O | 2.940 | 1 | 0.0063 | 0.0077 | 0.0116 | 0.0161 | 0.0232 | 0.0305 | 6% |
| K–O | 2.975 | 1 | 0.0064 | 0.0080 | 0.0122 | 0.0171 | 0.0247 | 0.0324 | 5% |
| K–O | 2.984 | 1 | 0.0064 | 0.0080 | 0.0122 | 0.0170 | 0.0246 | 0.0323 | 5% |
| K–O | 3.021 | 1 | 0.0059 | 0.0071 | 0.0105 | 0.0144 | 0.0207 | 0.0272 | 3% |
| K–O | 3.029 | 1 | 0.0059 | 0.0070 | 0.0103 | 0.0142 | 0.0203 | 0.0266 | 3% |
| K–O | 3.034 | 1 | 0.0060 | 0.0072 | 0.0107 | 0.0147 | 0.0212 | 0.0278 | 2% |
| K–O | 3.034 | 1 | 0.0060 | 0.0072 | 0.0107 | 0.0148 | 0.0212 | 0.0279 | 3% |
| Nb–O | 1.853 | 1 | 0.0019 | 0.0019 | 0.0021 | 0.0023 | 0.0028 | 0.0035 | 69% |
| Nb–O | 1.902 | 1 | 0.0026 | 0.0028 | 0.0034 | 0.0042 | 0.0057 | 0.0072 | 44% |
| Nb–O | 1.904 | 1 | 0.0025 | 0.0026 | 0.0032 | 0.0039 | 0.0051 | 0.0064 | 44% |
| Nb–O | 1.917 | 1 | 0.0025 | 0.0027 | 0.0032 | 0.0040 | 0.0053 | 0.0067 | 48% |
| Nb–O | 1.918 | 1 | 0.0023 | 0.0024 | 0.0028 | 0.0034 | 0.0044 | 0.0055 | 51% |
| Nb–O | 1.920 | 1 | 0.0026 | 0.0030 | 0.0038 | 0.0049 | 0.0066 | 0.0085 | 43% |
| Nb–O | 1.935 | 1 | 0.0028 | 0.0031 | 0.0041 | 0.0052 | 0.0071 | 0.0091 | 31% |
| Nb–O | 1.936 | 1 | 0.0024 | 0.0026 | 0.0031 | 0.0038 | 0.0050 | 0.0063 | 45% |
| Nb–O | 1.942 | 1 | 0.0029 | 0.0033 | 0.0044 | 0.0057 | 0.0079 | 0.0101 | 33% |
| Nb–O | 1.952 | 1 | 0.0027 | 0.0032 | 0.0042 | 0.0054 | 0.0075 | 0.0096 | 24% |
| Nb–O | 1.959 | 1 | 0.0029 | 0.0035 | 0.0048 | 0.0063 | 0.0087 | 0.0113 | 15% |
| Nb–O | 1.965 | 1 | 0.0025 | 0.0027 | 0.0033 | 0.0041 | 0.0055 | 0.0070 | 31% |
| Nb–O | 1.967 | 1 | 0.0025 | 0.0027 | 0.0034 | 0.0042 | 0.0056 | 0.0071 | 31% |
| Nb–O | 1.969 | 1 | 0.0027 | 0.0032 | 0.0043 | 0.0056 | 0.0077 | 0.0099 | 22% |
| Nb–O | 1.979 | 1 | 0.0030 | 0.0036 | 0.0049 | 0.0065 | 0.0091 | 0.0118 | 12% |
| Nb–O | 2.025 | 1 | 0.0030 | 0.0032 | 0.0039 | 0.0049 | 0.0067 | 0.0086 | 37% |
| Nb–O | 2.031 | 1 | 0.0035 | 0.0045 | 0.0064 | 0.0087 | 0.0123 | 0.0161 | 3% |
| Nb–O | 2.057 | 1 | 0.0031 | 0.0034 | 0.0041 | 0.0052 | 0.0070 | 0.0090 | 34% |
| Nb–O | 2.057 | 1 | 0.0036 | 0.0046 | 0.0067 | 0.0092 | 0.0130 | 0.0170 | −2% |
| Nb–O | 2.060 | 1 | 0.0030 | 0.0034 | 0.0045 | 0.0058 | 0.0080 | 0.0103 | 22% |
| Nb–O | 2.077 | 1 | 0.0031 | 0.0036 | 0.0048 | 0.0063 | 0.0088 | 0.0114 | 16% |
| Nb–O | 2.089 | 1 | 0.0029 | 0.0032 | 0.0041 | 0.0052 | 0.0072 | 0.0092 | 24% |
| Nb–O | 2.091 | 1 | 0.0032 | 0.0037 | 0.0049 | 0.0064 | 0.0090 | 0.0116 | 15% |
| Nb–O | 2.256 | 1 | 0.0039 | 0.0049 | 0.0074 | 0.0102 | 0.0145 | 0.0190 | −5% |
| Ru–O | 1.824 | 1 | 0.0020 | 0.0021 | 0.0023 | 0.0026 | 0.0032 | 0.0040 | 72% |
| Ru–O | 1.848 | 1 | 0.0021 | 0.0021 | 0.0023 | 0.0026 | 0.0033 | 0.0040 | 67% |
| Ru–O | 1.866 | 1 | 0.0021 | 0.0021 | 0.0023 | 0.0026 | 0.0032 | 0.0039 | 62% |
| Ru–O | 1.871 | 1 | 0.0021 | 0.0021 | 0.0022 | 0.0025 | 0.0031 | 0.0037 | 63% |
| Ru–O | 1.925 | 1 | 0.0024 | 0.0025 | 0.0028 | 0.0033 | 0.0043 | 0.0053 | 60% |
| Ru–O | 1.933 | 1 | 0.0024 | 0.0025 | 0.0028 | 0.0032 | 0.0042 | 0.0052 | 59% |
| Ru–O | 1.940 | 1 | 0.0025 | 0.0025 | 0.0027 | 0.0032 | 0.0040 | 0.0050 | 62% |
| Ru–O | 1.942 | 1 | 0.0025 | 0.0025 | 0.0028 | 0.0032 | 0.0041 | 0.0051 | 64% |
| Ru–O | 1.943 | 1 | 0.0025 | 0.0026 | 0.0030 | 0.0035 | 0.0046 | 0.0058 | 52% |
| Ru–O | 1.944 | 1 | 0.0025 | 0.0026 | 0.0028 | 0.0033 | 0.0042 | 0.0053 | 61% |
| Ru–O | 1.945 | 1 | 0.0025 | 0.0026 | 0.0028 | 0.0033 | 0.0042 | 0.0053 | 63% |
| Ru–O | 1.945 | 1 | 0.0024 | 0.0026 | 0.0029 | 0.0034 | 0.0044 | 0.0056 | 53% |
| Ru–O | 1.956 | 1 | 0.0027 | 0.0030 | 0.0038 | 0.0049 | 0.0067 | 0.0085 | 31% |
| Ru–O | 1.961 | 1 | 0.0027 | 0.0030 | 0.0039 | 0.0049 | 0.0067 | 0.0085 | 30% |
| Ru–O | 1.962 | 1 | 0.0026 | 0.0029 | 0.0036 | 0.0046 | 0.0062 | 0.0079 | 34% |
| Ru–O | 1.973 | 1 | 0.0025 | 0.0026 | 0.0030 | 0.0037 | 0.0049 | 0.0061 | 46% |
| Ru–O | 1.976 | 1 | 0.0026 | 0.0028 | 0.0034 | 0.0043 | 0.0057 | 0.0072 | 37% |
| Ru–O | 1.981 | 1 | 0.0025 | 0.0026 | 0.0031 | 0.0037 | 0.0049 | 0.0062 | 48% |
| Ru–O | 1.993 | 1 | 0.0026 | 0.0029 | 0.0037 | 0.0046 | 0.0063 | 0.0080 | 36% |
| Ru–O | 1.997 | 1 | 0.0027 | 0.0029 | 0.0037 | 0.0046 | 0.0062 | 0.0079 | 36% |
| Ru–O | 2.004 | 1 | 0.0026 | 0.0029 | 0.0035 | 0.0044 | 0.0059 | 0.0075 | 38% |
| Ru–O | 2.015 | 1 | 0.0026 | 0.0029 | 0.0036 | 0.0045 | 0.0060 | 0.0077 | 39% |
| Ru–O | 2.027 | 1 | 0.0023 | 0.0024 | 0.0029 | 0.0035 | 0.0045 | 0.0057 | 48% |
| Ru–O | 2.041 | 1 | 0.0024 | 0.0025 | 0.0029 | 0.0036 | 0.0047 | 0.0059 | 47% |
| Ta–O | 1.883 | 1 | 0.0019 | 0.0020 | 0.0022 | 0.0026 | 0.0033 | 0.0040 | 66% |
| Ta–O | 1.916 | 1 | 0.0024 | 0.0028 | 0.0037 | 0.0047 | 0.0064 | 0.0082 | 39% |
| Ta–O | 1.922 | 1 | 0.0021 | 0.0022 | 0.0026 | 0.0030 | 0.0039 | 0.0049 | 54% |
| Ta–O | 1.926 | 1 | 0.0023 | 0.0025 | 0.0031 | 0.0038 | 0.0051 | 0.0064 | 44% |
| Ta–O | 1.937 | 1 | 0.0023 | 0.0024 | 0.0029 | 0.0036 | 0.0048 | 0.0060 | 47% |
| Ta–O | 1.949 | 1 | 0.0025 | 0.0027 | 0.0034 | 0.0043 | 0.0058 | 0.0074 | 41% |
| Ta–O | 1.950 | 1 | 0.0024 | 0.0027 | 0.0034 | 0.0042 | 0.0057 | 0.0073 | 39% |
| Ta–O | 1.958 | 1 | 0.0029 | 0.0037 | 0.0052 | 0.0070 | 0.0099 | 0.0129 | 13% |
| Ta–O | 1.963 | 1 | 0.0022 | 0.0024 | 0.0029 | 0.0036 | 0.0048 | 0.0060 | 36% |
| Ta–O | 1.963 | 1 | 0.0025 | 0.0029 | 0.0039 | 0.0051 | 0.0071 | 0.0091 | 25% |
| Ta–O | 1.965 | 1 | 0.0023 | 0.0025 | 0.0031 | 0.0038 | 0.0051 | 0.0065 | 33% |
| Ta–O | 1.968 | 1 | 0.0023 | 0.0025 | 0.0031 | 0.0039 | 0.0052 | 0.0066 | 33% |
| Ta–O | 1.974 | 1 | 0.0030 | 0.0038 | 0.0054 | 0.0073 | 0.0103 | 0.0134 | 12% |
| Ta–O | 1.977 | 1 | 0.0022 | 0.0025 | 0.0030 | 0.0037 | 0.0050 | 0.0063 | 35% |
| Ta–O | 1.982 | 1 | 0.0025 | 0.0030 | 0.0041 | 0.0053 | 0.0073 | 0.0094 | 23% |
| Ta–O | 1.990 | 1 | 0.0029 | 0.0036 | 0.0051 | 0.0067 | 0.0095 | 0.0123 | 16% |
| Ta–O | 2.000 | 1 | 0.0031 | 0.0039 | 0.0056 | 0.0076 | 0.0107 | 0.0139 | 7% |
| Ta–O | 2.030 | 1 | 0.0026 | 0.0030 | 0.0040 | 0.0052 | 0.0072 | 0.0092 | 27% |
| Ta–O | 2.039 | 1 | 0.0027 | 0.0030 | 0.0036 | 0.0045 | 0.0061 | 0.0078 | 39% |
| Ta–O | 2.049 | 1 | 0.0027 | 0.0029 | 0.0035 | 0.0043 | 0.0058 | 0.0075 | 40% |
| Ta–O | 2.050 | 1 | 0.0029 | 0.0036 | 0.0050 | 0.0067 | 0.0094 | 0.0123 | 13% |
| Ta–O | 2.056 | 1 | 0.0027 | 0.0031 | 0.0042 | 0.0054 | 0.0075 | 0.0096 | 24% |
| Ta–O | 2.094 | 1 | 0.0028 | 0.0032 | 0.0042 | 0.0055 | 0.0076 | 0.0098 | 22% |
| Ta–O | 2.189 | 1 | 0.0034 | 0.0044 | 0.0065 | 0.0089 | 0.0127 | 0.0167 | −2% |
| K–K | 2.925 | 1 | 0.0041 | 0.0046 | 0.0066 | 0.0091 | 0.0130 | 0.0171 | 45% |
| K–K | 2.940 | 1 | 0.0042 | 0.0047 | 0.0068 | 0.0094 | 0.0135 | 0.0178 | 45% |
| K–K | 2.943 | 1 | 0.0042 | 0.0047 | 0.0068 | 0.0094 | 0.0135 | 0.0178 | 44% |
| K–Nb | 3.318 | 1 | 0.0029 | 0.0034 | 0.0049 | 0.0068 | 0.0098 | 0.0129 | 30% |
| K–Nb | 3.351 | 1 | 0.0032 | 0.0039 | 0.0060 | 0.0085 | 0.0123 | 0.0163 | 33% |
| K–Nb | 3.365 | 1 | 0.0030 | 0.0036 | 0.0054 | 0.0076 | 0.0110 | 0.0144 | 29% |
| K–Nb | 3.375 | 1 | 0.0033 | 0.0041 | 0.0063 | 0.0088 | 0.0128 | 0.0169 | 30% |
| K–Nb | 3.376 | 1 | 0.0031 | 0.0037 | 0.0056 | 0.0078 | 0.0113 | 0.0149 | 28% |
| K–Nb | 3.382 | 1 | 0.0031 | 0.0037 | 0.0056 | 0.0078 | 0.0113 | 0.0149 | 29% |
| K–Nb | 3.385 | 1 | 0.0031 | 0.0038 | 0.0058 | 0.0082 | 0.0118 | 0.0156 | 30% |
| K–Nb | 3.387 | 1 | 0.0033 | 0.0040 | 0.0062 | 0.0087 | 0.0126 | 0.0167 | 30% |
| K–Nb | 3.397 | 1 | 0.0030 | 0.0037 | 0.0055 | 0.0077 | 0.0112 | 0.0147 | 26% |
| K–Nb | 3.406 | 1 | 0.0033 | 0.0039 | 0.0060 | 0.0084 | 0.0123 | 0.0162 | 29% |
| K–Nb | 3.410 | 1 | 0.0034 | 0.0042 | 0.0066 | 0.0094 | 0.0136 | 0.0180 | 30% |
| K–Nb | 3.417 | 1 | 0.0032 | 0.0039 | 0.0059 | 0.0083 | 0.0121 | 0.0159 | 26% |
| K–Nb | 3.422 | 1 | 0.0032 | 0.0039 | 0.0060 | 0.0085 | 0.0123 | 0.0163 | 25% |
| K–Nb | 3.423 | 1 | 0.0032 | 0.0040 | 0.0061 | 0.0086 | 0.0125 | 0.0165 | 26% |
| K–Nb | 3.424 | 1 | 0.0033 | 0.0041 | 0.0063 | 0.0089 | 0.0129 | 0.0171 | 28% |
| K–Nb | 3.425 | 1 | 0.0031 | 0.0038 | 0.0058 | 0.0082 | 0.0118 | 0.0156 | 25% |
| K–Nb | 3.426 | 1 | 0.0032 | 0.0040 | 0.0061 | 0.0086 | 0.0125 | 0.0165 | 25% |
| K–Nb | 3.439 | 1 | 0.0034 | 0.0043 | 0.0067 | 0.0095 | 0.0138 | 0.0182 | 26% |
| K–Nb | 3.444 | 1 | 0.0034 | 0.0044 | 0.0069 | 0.0098 | 0.0142 | 0.0188 | 27% |
| K–Nb | 3.446 | 1 | 0.0032 | 0.0039 | 0.0059 | 0.0083 | 0.0121 | 0.0160 | 26% |
| K–Nb | 3.448 | 1 | 0.0031 | 0.0037 | 0.0055 | 0.0077 | 0.0111 | 0.0147 | 25% |
| K–Nb | 3.469 | 1 | 0.0032 | 0.0039 | 0.0060 | 0.0085 | 0.0124 | 0.0163 | 25% |
| K–Nb | 3.478 | 1 | 0.0032 | 0.0039 | 0.0060 | 0.0084 | 0.0122 | 0.0161 | 22% |
| K–Nb | 3.486 | 1 | 0.0033 | 0.0041 | 0.0062 | 0.0088 | 0.0128 | 0.0169 | 26% |
| K–Nb | 3.498 | 1 | 0.0032 | 0.0040 | 0.0061 | 0.0086 | 0.0126 | 0.0166 | 20% |
| K–Nb | 3.504 | 1 | 0.0033 | 0.0042 | 0.0065 | 0.0092 | 0.0134 | 0.0177 | 21% |
| K–Nb | 3.513 | 1 | 0.0032 | 0.0040 | 0.0061 | 0.0086 | 0.0125 | 0.0164 | 21% |
| K–Nb | 3.517 | 1 | 0.0033 | 0.0042 | 0.0065 | 0.0092 | 0.0134 | 0.0177 | 20% |
| K–Nb | 3.542 | 1 | 0.0033 | 0.0041 | 0.0063 | 0.0089 | 0.0130 | 0.0172 | 19% |
| K–Nb | 3.546 | 1 | 0.0035 | 0.0044 | 0.0068 | 0.0096 | 0.0141 | 0.0186 | 23% |
| K–Ru | 3.326 | 1 | 0.0029 | 0.0034 | 0.0051 | 0.0071 | 0.0103 | 0.0135 | 24% |
| K–Ru | 3.356 | 1 | 0.0030 | 0.0036 | 0.0053 | 0.0075 | 0.0108 | 0.0142 | 23% |
| K–Ru | 3.367 | 1 | 0.0034 | 0.0042 | 0.0065 | 0.0093 | 0.0135 | 0.0178 | 27% |
| K–Ru | 3.375 | 1 | 0.0035 | 0.0045 | 0.0071 | 0.0101 | 0.0148 | 0.0195 | 27% |
| K–Ru | 3.385 | 1 | 0.0031 | 0.0037 | 0.0057 | 0.0079 | 0.0115 | 0.0152 | 24% |
| K–Ru | 3.395 | 1 | 0.0035 | 0.0044 | 0.0069 | 0.0098 | 0.0143 | 0.0189 | 23% |
| K–Ru | 3.401 | 1 | 0.0031 | 0.0037 | 0.0055 | 0.0077 | 0.0112 | 0.0148 | 22% |
| K–Ru | 3.406 | 1 | 0.0032 | 0.0040 | 0.0062 | 0.0087 | 0.0127 | 0.0167 | 23% |
| K–Ru | 3.408 | 1 | 0.0033 | 0.0041 | 0.0064 | 0.0091 | 0.0133 | 0.0175 | 25% |
| K–Ru | 3.417 | 1 | 0.0036 | 0.0047 | 0.0076 | 0.0108 | 0.0158 | 0.0209 | 23% |
| K–Ru | 3.418 | 1 | 0.0034 | 0.0042 | 0.0066 | 0.0094 | 0.0137 | 0.0180 | 24% |
| K–Ru | 3.421 | 1 | 0.0031 | 0.0037 | 0.0057 | 0.0080 | 0.0115 | 0.0152 | 21% |
| K–Ru | 3.427 | 1 | 0.0036 | 0.0046 | 0.0073 | 0.0104 | 0.0152 | 0.0201 | 22% |
| K–Ru | 3.440 | 1 | 0.0036 | 0.0047 | 0.0075 | 0.0107 | 0.0156 | 0.0207 | 21% |
| K–Ru | 3.440 | 1 | 0.0031 | 0.0037 | 0.0056 | 0.0079 | 0.0115 | 0.0151 | 18% |
| K–Ru | 3.448 | 1 | 0.0031 | 0.0037 | 0.0057 | 0.0080 | 0.0116 | 0.0152 | 18% |
| K–Ru | 3.449 | 1 | 0.0036 | 0.0046 | 0.0074 | 0.0106 | 0.0154 | 0.0204 | 22% |
| K–Ru | 3.459 | 1 | 0.0037 | 0.0049 | 0.0079 | 0.0113 | 0.0166 | 0.0220 | 20% |
| K–Ru | 3.462 | 1 | 0.0036 | 0.0046 | 0.0074 | 0.0105 | 0.0153 | 0.0202 | 21% |
| K–Ru | 3.469 | 1 | 0.0038 | 0.0050 | 0.0080 | 0.0115 | 0.0168 | 0.0222 | 19% |
| K–Ru | 3.473 | 1 | 0.0037 | 0.0049 | 0.0078 | 0.0112 | 0.0164 | 0.0217 | 22% |
| K–Ru | 3.473 | 1 | 0.0037 | 0.0048 | 0.0077 | 0.0110 | 0.0160 | 0.0212 | 22% |
| K–Ru | 3.502 | 1 | 0.0038 | 0.0051 | 0.0084 | 0.0121 | 0.0177 | 0.0234 | 18% |
| K–Ru | 3.515 | 1 | 0.0037 | 0.0049 | 0.0079 | 0.0113 | 0.0166 | 0.0219 | 18% |
| K–Ta | 3.319 | 1 | 0.0027 | 0.0032 | 0.0048 | 0.0067 | 0.0097 | 0.0127 | 30% |
| K–Ta | 3.379 | 1 | 0.0028 | 0.0035 | 0.0053 | 0.0075 | 0.0109 | 0.0143 | 28% |
| K–Ta | 3.388 | 1 | 0.0029 | 0.0035 | 0.0054 | 0.0076 | 0.0111 | 0.0146 | 27% |
| K–Ta | 3.390 | 1 | 0.0029 | 0.0035 | 0.0054 | 0.0076 | 0.0110 | 0.0145 | 27% |
| K–Ta | 3.399 | 1 | 0.0029 | 0.0035 | 0.0055 | 0.0077 | 0.0112 | 0.0148 | 26% |
| K–Ta | 3.399 | 1 | 0.0031 | 0.0040 | 0.0064 | 0.0091 | 0.0133 | 0.0176 | 28% |
| K–Ta | 3.402 | 1 | 0.0032 | 0.0040 | 0.0064 | 0.0092 | 0.0134 | 0.0177 | 27% |
| K–Ta | 3.404 | 1 | 0.0030 | 0.0037 | 0.0057 | 0.0081 | 0.0118 | 0.0156 | 30% |
| K–Ta | 3.408 | 1 | 0.0029 | 0.0036 | 0.0055 | 0.0078 | 0.0113 | 0.0149 | 27% |
| K–Ta | 3.414 | 1 | 0.0029 | 0.0036 | 0.0055 | 0.0077 | 0.0113 | 0.0148 | 26% |
| K–Ta | 3.416 | 1 | 0.0030 | 0.0038 | 0.0059 | 0.0083 | 0.0122 | 0.0161 | 26% |
| K–Ta | 3.417 | 1 | 0.0031 | 0.0039 | 0.0062 | 0.0087 | 0.0127 | 0.0168 | 29% |
| K–Ta | 3.424 | 1 | 0.0030 | 0.0038 | 0.0059 | 0.0083 | 0.0122 | 0.0161 | 25% |
| K–Ta | 3.430 | 1 | 0.0029 | 0.0035 | 0.0054 | 0.0075 | 0.0110 | 0.0145 | 26% |
| K–Ta | 3.431 | 1 | 0.0031 | 0.0040 | 0.0063 | 0.0090 | 0.0132 | 0.0174 | 27% |
| K–Ta | 3.432 | 1 | 0.0029 | 0.0037 | 0.0058 | 0.0082 | 0.0119 | 0.0157 | 23% |
| K–Ta | 3.437 | 1 | 0.0029 | 0.0036 | 0.0056 | 0.0080 | 0.0116 | 0.0153 | 23% |
| K–Ta | 3.437 | 1 | 0.0029 | 0.0036 | 0.0056 | 0.0078 | 0.0114 | 0.0151 | 23% |
| K–Ta | 3.442 | 1 | 0.0032 | 0.0041 | 0.0065 | 0.0093 | 0.0136 | 0.0179 | 25% |
| K–Ta | 3.449 | 1 | 0.0030 | 0.0038 | 0.0060 | 0.0085 | 0.0124 | 0.0164 | 25% |
| K–Ta | 3.452 | 1 | 0.0032 | 0.0041 | 0.0065 | 0.0092 | 0.0134 | 0.0178 | 25% |
| K–Ta | 3.453 | 1 | 0.0030 | 0.0038 | 0.0060 | 0.0085 | 0.0124 | 0.0163 | 22% |
| K–Ta | 3.465 | 1 | 0.0030 | 0.0038 | 0.0060 | 0.0085 | 0.0124 | 0.0164 | 24% |
| K–Ta | 3.478 | 1 | 0.0030 | 0.0038 | 0.0059 | 0.0084 | 0.0122 | 0.0161 | 22% |
| K–Ta | 3.481 | 1 | 0.0030 | 0.0037 | 0.0059 | 0.0083 | 0.0121 | 0.0160 | 22% |
| K–Ta | 3.487 | 1 | 0.0031 | 0.0038 | 0.0060 | 0.0086 | 0.0125 | 0.0165 | 26% |
| K–Ta | 3.490 | 1 | 0.0030 | 0.0037 | 0.0058 | 0.0082 | 0.0120 | 0.0158 | 21% |
| K–Ta | 3.504 | 1 | 0.0033 | 0.0044 | 0.0071 | 0.0101 | 0.0148 | 0.0196 | 21% |
| K–Ta | 3.510 | 1 | 0.0032 | 0.0041 | 0.0064 | 0.0092 | 0.0134 | 0.0177 | 25% |
| K–Ta | 3.528 | 1 | 0.0031 | 0.0039 | 0.0061 | 0.0087 | 0.0127 | 0.0168 | 19% |

Where a shell is narrow, a measurement sees its thermal σ² and the static variance of its lengths added together. By kind, and split at any gap of over 0.2 Å, these are:

| Pair | Contacts in the primitive cell | Mean length (Å) | Static variance (Å²) | Thermal σ² at 20 K (Å²) | At 300 K | Range of lengths (Å) | Range of σ² at 300 K |
| --- | --- | --- | --- | --- | --- | --- | --- |
| K–O | 138 | 2.822 | 0.0034 | 0.0061 | 0.0134 | 2.698 to 3.034 | 0.0108 to 0.0171 |
| Nb–O | 24 | 1.990 | 0.0074 | 0.0028 | 0.0055 | 1.853 to 2.256 | 0.0023 to 0.0102 |
| Ru–O | 24 | 1.950 | 0.0029 | 0.0024 | 0.0037 | 1.824 to 2.041 | 0.0025 to 0.0049 |
| Ta–O | 24 | 1.989 | 0.0042 | 0.0026 | 0.0050 | 1.883 to 2.189 | 0.0026 to 0.0089 |
| K–K | 3 | 2.936 | 0.0001 | 0.0042 | 0.0093 | 2.925 to 2.943 | 0.0091 to 0.0094 |
| K–Nb | 30 | 3.434 | 0.0032 | 0.0032 | 0.0085 | 3.318 to 3.546 | 0.0068 to 0.0098 |
| K–Ru | 24 | 3.426 | 0.0020 | 0.0034 | 0.0096 | 3.326 to 3.515 | 0.0071 to 0.0121 |
| K–Ta | 30 | 3.435 | 0.0019 | 0.0030 | 0.0083 | 3.319 to 3.528 | 0.0067 to 0.0101 |

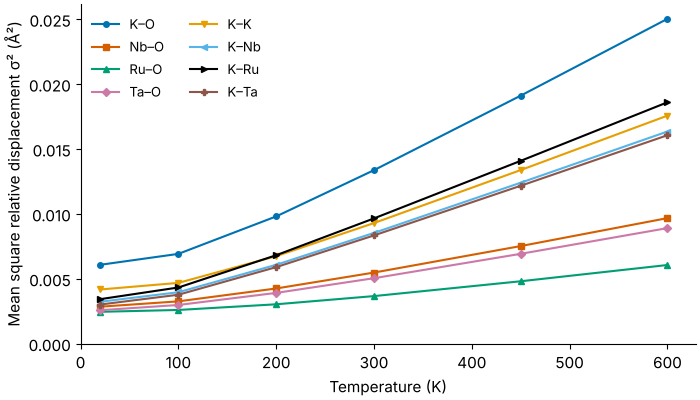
The mean σ² of each kind of near contact in ordering F2-68. A stiff bond has a small value that rises slowly.

#### Pair distribution

Every pair within 13.5 Å adds a Gaussian of variance σ² at its distance. With ρᵢⱼ(r) the pairs of two elements per Å and per atom, each counted from both of its atoms, ρ the atoms per Å³ and w an element's weight, G(r) = Σ wᵢ·wⱼ·ρᵢⱼ(r)/(⟨w⟩²·r) − 4πr·ρ. Here ρ = 1/12.624. For X-rays w is taken as the atomic number, and for neutrons it is the natural element's scattering length in pymatgen's table. At 300 K, in 1/Å²:

| r (Å) | X-rays | neutrons |
| --- | --- | --- |
| 1.20 | −1.19 | −1.19 |
| 1.30 | −1.29 | −1.29 |
| 1.40 | −1.39 | −1.39 |
| 1.50 | −1.49 | −1.49 |
| 1.60 | −1.59 | −1.59 |
| 1.70 | −1.67 | −1.66 |
| 1.80 | −0.82 | −0.61 |
| 1.90 | 3.07 | 3.73 |
| 2.00 | 3.46 | 4.04 |
| 2.10 | −0.08 | 0.10 |
| 2.20 | −1.77 | −1.73 |
| 2.30 | −2.18 | −2.16 |
| 2.40 | −2.35 | −2.28 |
| 2.50 | −2.36 | −2.10 |
| 2.60 | −1.94 | −0.89 |
| 2.70 | −0.52 | 3.96 |
| 2.80 | 0.64 | 8.21 |
| 2.90 | −0.35 | 4.03 |
| 3.00 | −0.91 | −0.54 |
| 3.10 | −1.91 | −2.22 |
| 3.20 | −2.35 | −2.70 |
| 3.30 | 0.82 | −2.00 |
| 3.40 | 5.02 | −0.86 |
| 3.50 | 3.49 | −1.21 |
| 3.60 | −0.93 | −2.41 |
| 3.70 | −2.87 | −2.89 |
| 3.80 | −2.03 | −2.03 |
| 3.90 | 5.54 | 0.97 |
| 4.00 | 5.92 | 0.93 |
| 4.10 | −1.78 | −1.80 |
| 4.20 | −2.47 | −1.90 |
| 4.30 | 0.23 | 0.71 |
| 4.40 | 3.26 | 3.45 |
| 4.50 | 2.70 | 2.60 |
| 4.60 | 0.26 | 0.56 |
| 4.70 | −0.77 | 1.32 |
| 4.80 | −0.43 | 4.63 |
| 4.90 | −1.16 | 5.04 |
| 5.00 | −2.81 | 1.33 |
| 5.10 | −3.85 | −2.29 |
| 5.20 | −4.51 | −4.26 |
| 5.30 | −4.83 | −4.91 |
| 5.40 | −2.80 | −3.98 |
| 5.50 | 1.92 | −1.25 |
| 5.60 | 5.15 | 1.11 |
| 5.70 | 2.50 | 0.27 |
| 5.80 | −0.34 | −0.32 |
| 5.90 | 1.34 | 1.94 |
| 6.00 | 1.59 | 2.26 |
| 6.10 | −0.34 | 1.38 |
| 6.20 | −1.83 | 2.01 |
| 6.30 | −1.39 | 2.04 |
| 6.40 | 1.99 | 0.73 |
| 6.50 | 5.42 | −0.57 |
| 6.60 | 4.79 | −1.70 |
| 6.70 | 1.74 | −2.25 |
| 6.80 | 1.06 | −1.90 |
| 6.90 | 0.72 | −1.83 |
| 7.00 | −1.31 | −1.98 |
| 7.10 | −1.40 | −0.84 |
| 7.20 | −1.47 | 0.34 |
| 7.30 | −1.30 | 2.99 |
| 7.40 | 0.23 | 6.49 |
| 7.50 | −0.09 | 5.29 |
| 7.60 | −1.98 | 0.15 |
| 7.70 | −4.32 | −4.28 |
| 7.80 | −4.96 | −5.73 |
| 7.90 | −3.14 | −4.82 |
| 8.00 | −2.61 | −3.20 |

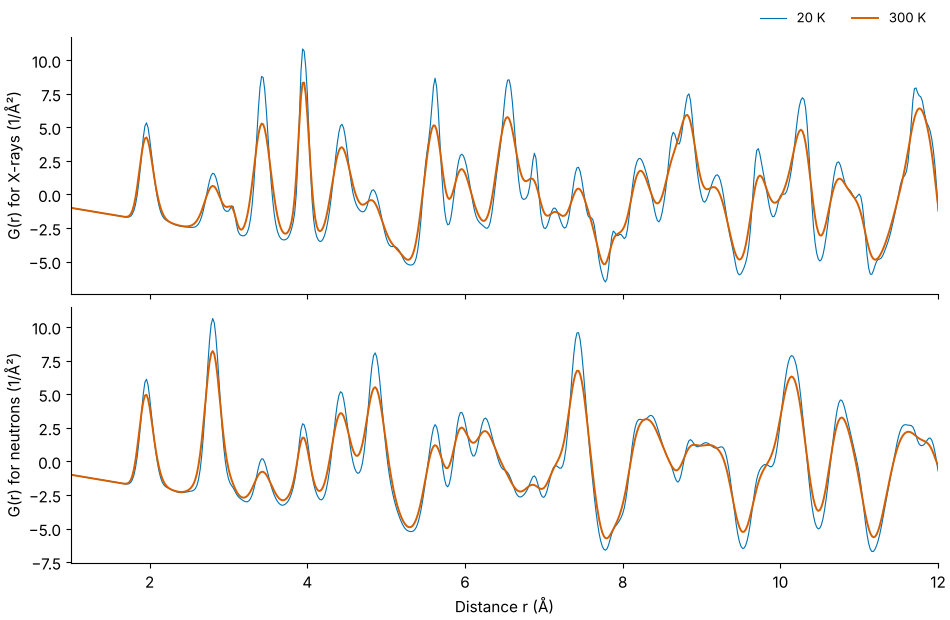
The reduced pair distribution function of ordering F2-68 at 20 and 300 K, weighted for X-rays and for neutrons. The peaks' widths come from harmonic vibration alone, with no instrument's blur.

#### Kinetic energies and isotopes

An atom's kinetic energy K is half of its share of every mode's energy, and its mean force constant is its mass times its mean square angular frequency. K exceeds the classical 3kT/2 by an amount that, when hot, goes as the force constant over the mass, so among one element's sites the stiffest draws the heavy isotopes most. Modes too soft to count elsewhere are given their classical energy here. For a nominal isotope one unit heavier than the element's mean mass m, whether or not it has one, ln β = (K/kT − 3/2)/(m + 1), to first order in the mass. For the first site below at 300 K that is (53.602/25.852 − 1.5)/(16.00 + 1) = 33.73×10⁻³. Between two phases at equilibrium the difference of their 1000 ln β is the vibrational part of the fractionation, per thousand. In the heaviest elements the nucleus's size matters more.

| Element | Atoms | Nearest neighbour (Å) | K at 20 K (meV) | K at 300 K | K at 600 K | Force constant (N/m) | 1000 ln β at 300 K | At 600 K |
| --- | --- | --- | --- | --- | --- | --- | --- | --- |
| O | 1 | 1.963 | 39.623 | 53.602 | 85.783 | 218 | 33.73 | 9.36 |
| O | 1 | 1.974 | 37.419 | 51.731 | 84.618 | 186 | 29.47 | 8.03 |
| O | 1 | 1.925 | 39.453 | 52.578 | 84.980 | 194 | 31.40 | 8.45 |
| O | 1 | 1.940 | 38.872 | 51.995 | 84.604 | 183 | 30.08 | 8.02 |
| O | 1 | 1.853 | 40.914 | 54.284 | 86.128 | 226 | 35.28 | 9.75 |
| O | 1 | 1.936 | 38.044 | 52.280 | 84.950 | 195 | 30.72 | 8.41 |
| O | 1 | 1.962 | 38.092 | 52.022 | 84.757 | 189 | 30.14 | 8.19 |
| O | 1 | 1.952 | 38.910 | 53.059 | 85.451 | 209 | 32.50 | 8.98 |
| O | 1 | 1.950 | 39.157 | 52.954 | 85.345 | 205 | 32.26 | 8.86 |
| O | 1 | 1.918 | 38.304 | 52.424 | 85.027 | 197 | 31.05 | 8.50 |
| O | 1 | 1.848 | 37.439 | 51.869 | 84.673 | 187 | 29.79 | 8.10 |
| O | 1 | 1.949 | 38.847 | 52.552 | 85.072 | 197 | 31.34 | 8.55 |
| O | 1 | 1.965 | 38.907 | 53.075 | 85.462 | 209 | 32.53 | 8.99 |
| O | 1 | 1.935 | 38.221 | 52.322 | 84.978 | 195 | 30.82 | 8.44 |
| O | 1 | 1.933 | 40.138 | 52.964 | 85.193 | 199 | 32.28 | 8.69 |
| O | 1 | 1.943 | 39.643 | 52.675 | 85.032 | 195 | 31.62 | 8.51 |
| O | 1 | 1.866 | 40.238 | 53.184 | 85.351 | 204 | 32.78 | 8.87 |
| O | 1 | 1.961 | 37.606 | 51.756 | 84.611 | 185 | 29.53 | 8.03 |
| O | 1 | 1.937 | 38.355 | 52.395 | 85.004 | 196 | 30.99 | 8.47 |
| O | 1 | 1.959 | 37.813 | 52.299 | 85.003 | 197 | 30.77 | 8.47 |
| O | 1 | 1.958 | 37.530 | 51.840 | 84.690 | 188 | 29.72 | 8.12 |
| O | 1 | 1.942 | 38.298 | 52.062 | 84.766 | 189 | 30.23 | 8.20 |
| O | 1 | 1.871 | 39.754 | 52.898 | 85.191 | 200 | 32.13 | 8.69 |
| O | 1 | 1.920 | 38.940 | 52.559 | 85.068 | 197 | 31.36 | 8.55 |
| O | 1 | 1.965 | 39.062 | 53.168 | 85.517 | 211 | 32.74 | 9.06 |
| O | 1 | 1.926 | 38.942 | 52.826 | 85.274 | 203 | 31.97 | 8.78 |
| O | 1 | 1.942 | 38.612 | 51.830 | 84.510 | 181 | 29.70 | 7.91 |
| O | 1 | 1.945 | 39.935 | 52.817 | 85.106 | 197 | 31.95 | 8.59 |
| O | 1 | 1.824 | 37.356 | 51.921 | 84.713 | 188 | 29.91 | 8.14 |
| O | 1 | 1.902 | 39.130 | 52.742 | 85.183 | 200 | 31.78 | 8.68 |
| O | 1 | 1.917 | 38.945 | 52.690 | 85.166 | 200 | 31.66 | 8.66 |
| O | 1 | 1.963 | 39.070 | 53.166 | 85.516 | 211 | 32.74 | 9.06 |
| O | 1 | 1.904 | 38.339 | 52.411 | 85.028 | 197 | 31.02 | 8.50 |
| O | 1 | 1.916 | 39.190 | 52.953 | 85.338 | 205 | 32.26 | 8.85 |
| O | 1 | 1.883 | 40.852 | 54.109 | 86.005 | 223 | 34.89 | 9.61 |
| O | 1 | 1.922 | 38.611 | 52.674 | 85.183 | 201 | 31.62 | 8.68 |
| K | 1 | 2.720 | 16.842 | 41.283 | 78.825 | 79 | 2.42 | 0.61 |
| K | 1 | 2.726 | 16.830 | 41.279 | 78.823 | 79 | 2.41 | 0.61 |
| K | 1 | 2.744 | 14.927 | 40.791 | 78.574 | 63 | 1.94 | 0.49 |
| K | 1 | 2.734 | 15.152 | 40.848 | 78.603 | 65 | 2.00 | 0.50 |
| K | 1 | 2.735 | 17.036 | 41.341 | 78.854 | 81 | 2.47 | 0.63 |
| K | 1 | 2.753 | 16.868 | 41.299 | 78.833 | 80 | 2.43 | 0.62 |
| K | 1 | 2.698 | 14.993 | 40.816 | 78.587 | 64 | 1.97 | 0.50 |
| K | 1 | 2.732 | 14.984 | 40.806 | 78.581 | 64 | 1.96 | 0.49 |
| K | 1 | 2.747 | 16.900 | 41.303 | 78.835 | 80 | 2.44 | 0.62 |
| K | 1 | 2.738 | 17.015 | 41.334 | 78.851 | 81 | 2.47 | 0.62 |
| K | 1 | 2.743 | 14.907 | 40.791 | 78.574 | 63 | 1.94 | 0.49 |
| K | 1 | 2.702 | 15.030 | 40.828 | 78.593 | 65 | 1.98 | 0.50 |
| Nb | 1 | 1.853 | 23.008 | 44.434 | 80.544 | 450 | 2.33 | 0.62 |
| Nb | 1 | 1.904 | 23.378 | 44.391 | 80.493 | 440 | 2.31 | 0.60 |
| Nb | 1 | 1.902 | 22.858 | 44.163 | 80.367 | 421 | 2.22 | 0.58 |
| Nb | 1 | 1.920 | 23.072 | 44.291 | 80.437 | 432 | 2.27 | 0.59 |
| Ru | 1 | 1.848 | 23.822 | 44.780 | 80.715 | 516 | 2.27 | 0.60 |
| Ru | 1 | 1.866 | 24.583 | 45.090 | 80.878 | 543 | 2.39 | 0.63 |
| Ru | 1 | 1.871 | 24.415 | 45.057 | 80.864 | 541 | 2.38 | 0.63 |
| Ru | 1 | 1.824 | 23.919 | 44.941 | 80.810 | 532 | 2.34 | 0.62 |
| Ta | 1 | 1.883 | 15.720 | 41.704 | 79.085 | 446 | 0.62 | 0.16 |
| Ta | 1 | 1.949 | 15.587 | 41.550 | 78.988 | 416 | 0.59 | 0.15 |
| Ta | 1 | 1.916 | 16.267 | 41.755 | 79.097 | 448 | 0.63 | 0.16 |
| Ta | 1 | 1.926 | 16.077 | 41.706 | 79.073 | 441 | 0.62 | 0.16 |

### Ordering F2-1

The phonons are the learned potential's, from a supercell of 3420 atoms and a mesh of 8×6×6 wave vectors. Distances are those of its static structure, with no thermal expansion.

#### Near contacts

Each row is a set of contacts that symmetry makes equal, in the first shell of its two elements. Two elements are listed if their shortest distance is within 1.25 times the larger of their nearest-neighbour distances. A shell ends at the widest gap in their distances that begins within 1.35 times the shortest. σ² is in Å². The last column is the share of the two atoms' separate motion at 300 K that their moving together removes.

| Pair | Length (Å) | In the primitive cell | σ² at 20 K | σ² at 100 K | σ² at 200 K | σ² at 300 K | σ² at 450 K | σ² at 600 K | Correlation |
| --- | --- | --- | --- | --- | --- | --- | --- | --- | --- |
| K–O | 2.698 | 1 | 0.0057 | 0.0063 | 0.0087 | 0.0117 | 0.0166 | 0.0217 | 26% |
| K–O | 2.703 | 1 | 0.0058 | 0.0064 | 0.0088 | 0.0119 | 0.0169 | 0.0221 | 25% |
| K–O | 2.718 | 1 | 0.0056 | 0.0062 | 0.0084 | 0.0112 | 0.0159 | 0.0207 | 24% |
| K–O | 2.721 | 1 | 0.0057 | 0.0062 | 0.0084 | 0.0113 | 0.0160 | 0.0209 | 24% |
| K–O | 2.733 | 1 | 0.0058 | 0.0065 | 0.0091 | 0.0123 | 0.0175 | 0.0229 | 24% |
| K–O | 2.733 | 1 | 0.0060 | 0.0067 | 0.0094 | 0.0128 | 0.0182 | 0.0239 | 22% |
| K–O | 2.735 | 1 | 0.0054 | 0.0060 | 0.0081 | 0.0108 | 0.0153 | 0.0199 | 22% |
| K–O | 2.736 | 1 | 0.0054 | 0.0060 | 0.0081 | 0.0108 | 0.0152 | 0.0199 | 22% |
| K–O | 2.740 | 1 | 0.0060 | 0.0068 | 0.0095 | 0.0129 | 0.0184 | 0.0241 | 22% |
| K–O | 2.741 | 1 | 0.0058 | 0.0065 | 0.0091 | 0.0123 | 0.0175 | 0.0229 | 24% |
| K–O | 2.751 | 1 | 0.0055 | 0.0060 | 0.0081 | 0.0108 | 0.0153 | 0.0200 | 22% |
| K–O | 2.752 | 1 | 0.0055 | 0.0060 | 0.0081 | 0.0108 | 0.0153 | 0.0199 | 21% |
| K–O | 2.774 | 1 | 0.0062 | 0.0071 | 0.0101 | 0.0138 | 0.0197 | 0.0259 | 20% |
| K–O | 2.775 | 1 | 0.0057 | 0.0062 | 0.0085 | 0.0114 | 0.0161 | 0.0210 | 18% |
| K–O | 2.775 | 1 | 0.0059 | 0.0065 | 0.0089 | 0.0120 | 0.0171 | 0.0223 | 16% |
| K–O | 2.777 | 1 | 0.0060 | 0.0068 | 0.0095 | 0.0129 | 0.0184 | 0.0241 | 19% |
| K–O | 2.777 | 1 | 0.0062 | 0.0071 | 0.0102 | 0.0139 | 0.0200 | 0.0262 | 20% |
| K–O | 2.778 | 1 | 0.0062 | 0.0071 | 0.0101 | 0.0138 | 0.0197 | 0.0258 | 15% |
| K–O | 2.778 | 1 | 0.0057 | 0.0063 | 0.0085 | 0.0115 | 0.0162 | 0.0212 | 18% |
| K–O | 2.779 | 1 | 0.0057 | 0.0063 | 0.0086 | 0.0116 | 0.0165 | 0.0215 | 18% |
| K–O | 2.780 | 1 | 0.0062 | 0.0071 | 0.0101 | 0.0138 | 0.0197 | 0.0258 | 15% |
| K–O | 2.780 | 1 | 0.0059 | 0.0065 | 0.0089 | 0.0121 | 0.0171 | 0.0224 | 16% |
| K–O | 2.783 | 1 | 0.0060 | 0.0067 | 0.0092 | 0.0125 | 0.0178 | 0.0232 | 16% |
| K–O | 2.785 | 1 | 0.0061 | 0.0068 | 0.0095 | 0.0130 | 0.0185 | 0.0242 | 15% |
| K–O | 2.786 | 1 | 0.0058 | 0.0064 | 0.0087 | 0.0117 | 0.0166 | 0.0217 | 15% |
| K–O | 2.786 | 1 | 0.0058 | 0.0064 | 0.0088 | 0.0118 | 0.0168 | 0.0219 | 16% |
| K–O | 2.788 | 1 | 0.0059 | 0.0065 | 0.0090 | 0.0121 | 0.0173 | 0.0226 | 15% |
| K–O | 2.788 | 1 | 0.0060 | 0.0068 | 0.0095 | 0.0130 | 0.0185 | 0.0243 | 19% |
| K–O | 2.788 | 1 | 0.0061 | 0.0068 | 0.0095 | 0.0129 | 0.0183 | 0.0240 | 16% |
| K–O | 2.790 | 1 | 0.0058 | 0.0064 | 0.0088 | 0.0119 | 0.0169 | 0.0221 | 17% |
| K–O | 2.792 | 1 | 0.0059 | 0.0065 | 0.0090 | 0.0122 | 0.0173 | 0.0226 | 15% |
| K–O | 2.792 | 1 | 0.0058 | 0.0065 | 0.0090 | 0.0122 | 0.0173 | 0.0226 | 16% |
| K–O | 2.793 | 1 | 0.0060 | 0.0066 | 0.0092 | 0.0125 | 0.0178 | 0.0233 | 15% |
| K–O | 2.794 | 1 | 0.0061 | 0.0069 | 0.0096 | 0.0131 | 0.0187 | 0.0244 | 15% |
| K–O | 2.794 | 1 | 0.0062 | 0.0072 | 0.0102 | 0.0140 | 0.0201 | 0.0263 | 18% |
| K–O | 2.794 | 1 | 0.0059 | 0.0065 | 0.0089 | 0.0121 | 0.0172 | 0.0224 | 17% |
| K–O | 2.794 | 1 | 0.0060 | 0.0067 | 0.0092 | 0.0125 | 0.0178 | 0.0233 | 15% |
| K–O | 2.796 | 1 | 0.0059 | 0.0065 | 0.0090 | 0.0122 | 0.0173 | 0.0226 | 15% |
| K–O | 2.796 | 1 | 0.0059 | 0.0066 | 0.0091 | 0.0123 | 0.0175 | 0.0229 | 14% |
| K–O | 2.797 | 1 | 0.0059 | 0.0065 | 0.0090 | 0.0121 | 0.0172 | 0.0225 | 14% |
| K–O | 2.797 | 1 | 0.0059 | 0.0065 | 0.0090 | 0.0122 | 0.0173 | 0.0226 | 16% |
| K–O | 2.797 | 1 | 0.0059 | 0.0065 | 0.0090 | 0.0122 | 0.0173 | 0.0227 | 14% |
| K–O | 2.798 | 1 | 0.0063 | 0.0074 | 0.0107 | 0.0148 | 0.0212 | 0.0278 | 16% |
| K–O | 2.799 | 1 | 0.0059 | 0.0066 | 0.0091 | 0.0123 | 0.0175 | 0.0229 | 16% |
| K–O | 2.799 | 1 | 0.0063 | 0.0074 | 0.0107 | 0.0147 | 0.0211 | 0.0276 | 16% |
| K–O | 2.799 | 1 | 0.0059 | 0.0066 | 0.0091 | 0.0123 | 0.0175 | 0.0229 | 16% |
| K–O | 2.800 | 1 | 0.0060 | 0.0066 | 0.0091 | 0.0124 | 0.0176 | 0.0230 | 14% |
| K–O | 2.800 | 1 | 0.0060 | 0.0067 | 0.0092 | 0.0125 | 0.0178 | 0.0233 | 15% |
| K–O | 2.800 | 1 | 0.0059 | 0.0065 | 0.0090 | 0.0122 | 0.0173 | 0.0227 | 17% |
| K–O | 2.801 | 1 | 0.0063 | 0.0073 | 0.0105 | 0.0145 | 0.0208 | 0.0272 | 17% |
| K–O | 2.801 | 1 | 0.0061 | 0.0067 | 0.0093 | 0.0126 | 0.0180 | 0.0236 | 15% |
| K–O | 2.802 | 1 | 0.0059 | 0.0065 | 0.0090 | 0.0122 | 0.0174 | 0.0228 | 14% |
| K–O | 2.802 | 1 | 0.0062 | 0.0072 | 0.0102 | 0.0140 | 0.0201 | 0.0264 | 18% |
| K–O | 2.802 | 1 | 0.0063 | 0.0072 | 0.0103 | 0.0142 | 0.0203 | 0.0266 | 12% |
| K–O | 2.803 | 1 | 0.0063 | 0.0072 | 0.0104 | 0.0143 | 0.0204 | 0.0268 | 16% |
| K–O | 2.803 | 1 | 0.0063 | 0.0073 | 0.0105 | 0.0144 | 0.0206 | 0.0270 | 17% |
| K–O | 2.803 | 1 | 0.0063 | 0.0071 | 0.0101 | 0.0138 | 0.0198 | 0.0259 | 16% |
| K–O | 2.805 | 1 | 0.0062 | 0.0069 | 0.0096 | 0.0130 | 0.0186 | 0.0244 | 14% |
| K–O | 2.806 | 1 | 0.0059 | 0.0066 | 0.0091 | 0.0124 | 0.0176 | 0.0230 | 15% |
| K–O | 2.806 | 1 | 0.0060 | 0.0066 | 0.0092 | 0.0124 | 0.0177 | 0.0232 | 14% |
| K–O | 2.806 | 1 | 0.0060 | 0.0066 | 0.0092 | 0.0124 | 0.0177 | 0.0232 | 14% |
| K–O | 2.806 | 1 | 0.0062 | 0.0072 | 0.0103 | 0.0141 | 0.0202 | 0.0265 | 16% |
| K–O | 2.807 | 1 | 0.0059 | 0.0065 | 0.0091 | 0.0122 | 0.0174 | 0.0228 | 16% |
| K–O | 2.809 | 1 | 0.0060 | 0.0066 | 0.0092 | 0.0124 | 0.0177 | 0.0231 | 13% |
| K–O | 2.809 | 1 | 0.0064 | 0.0073 | 0.0105 | 0.0144 | 0.0207 | 0.0272 | 15% |
| K–O | 2.809 | 1 | 0.0064 | 0.0073 | 0.0104 | 0.0142 | 0.0204 | 0.0268 | 15% |
| K–O | 2.810 | 1 | 0.0061 | 0.0068 | 0.0096 | 0.0130 | 0.0186 | 0.0243 | 14% |
| K–O | 2.812 | 1 | 0.0061 | 0.0068 | 0.0096 | 0.0130 | 0.0185 | 0.0243 | 13% |
| K–O | 2.812 | 1 | 0.0060 | 0.0066 | 0.0092 | 0.0124 | 0.0176 | 0.0231 | 14% |
| K–O | 2.813 | 1 | 0.0060 | 0.0066 | 0.0091 | 0.0124 | 0.0176 | 0.0230 | 14% |
| K–O | 2.813 | 1 | 0.0061 | 0.0070 | 0.0100 | 0.0137 | 0.0196 | 0.0257 | 20% |
| K–O | 2.814 | 1 | 0.0061 | 0.0068 | 0.0094 | 0.0127 | 0.0182 | 0.0238 | 14% |
| K–O | 2.814 | 1 | 0.0060 | 0.0067 | 0.0093 | 0.0126 | 0.0179 | 0.0234 | 14% |
| K–O | 2.815 | 1 | 0.0063 | 0.0071 | 0.0102 | 0.0139 | 0.0199 | 0.0261 | 15% |
| K–O | 2.815 | 1 | 0.0064 | 0.0074 | 0.0107 | 0.0147 | 0.0212 | 0.0278 | 11% |
| K–O | 2.816 | 1 | 0.0065 | 0.0076 | 0.0110 | 0.0151 | 0.0217 | 0.0285 | 18% |
| K–O | 2.817 | 1 | 0.0063 | 0.0070 | 0.0099 | 0.0135 | 0.0193 | 0.0253 | 13% |
| K–O | 2.817 | 1 | 0.0061 | 0.0067 | 0.0094 | 0.0127 | 0.0181 | 0.0237 | 13% |
| K–O | 2.817 | 1 | 0.0062 | 0.0069 | 0.0096 | 0.0130 | 0.0186 | 0.0243 | 13% |
| K–O | 2.818 | 1 | 0.0060 | 0.0067 | 0.0093 | 0.0126 | 0.0179 | 0.0234 | 13% |
| K–O | 2.818 | 1 | 0.0065 | 0.0076 | 0.0111 | 0.0153 | 0.0220 | 0.0288 | 16% |
| K–O | 2.820 | 1 | 0.0066 | 0.0077 | 0.0112 | 0.0154 | 0.0221 | 0.0291 | 18% |
| K–O | 2.820 | 1 | 0.0065 | 0.0075 | 0.0108 | 0.0149 | 0.0214 | 0.0281 | 10% |
| K–O | 2.820 | 1 | 0.0061 | 0.0071 | 0.0101 | 0.0139 | 0.0199 | 0.0260 | 20% |
| K–O | 2.821 | 1 | 0.0061 | 0.0068 | 0.0095 | 0.0129 | 0.0184 | 0.0241 | 13% |
| K–O | 2.821 | 1 | 0.0059 | 0.0066 | 0.0091 | 0.0123 | 0.0175 | 0.0229 | 15% |
| K–O | 2.822 | 1 | 0.0060 | 0.0067 | 0.0093 | 0.0126 | 0.0179 | 0.0234 | 12% |
| K–O | 2.822 | 1 | 0.0059 | 0.0065 | 0.0091 | 0.0123 | 0.0175 | 0.0228 | 15% |
| K–O | 2.824 | 1 | 0.0061 | 0.0067 | 0.0094 | 0.0127 | 0.0182 | 0.0238 | 12% |
| K–O | 2.826 | 1 | 0.0066 | 0.0077 | 0.0112 | 0.0154 | 0.0221 | 0.0290 | 18% |
| K–O | 2.827 | 1 | 0.0057 | 0.0066 | 0.0095 | 0.0130 | 0.0185 | 0.0243 | 11% |
| K–O | 2.827 | 1 | 0.0061 | 0.0068 | 0.0095 | 0.0129 | 0.0185 | 0.0242 | 13% |
| K–O | 2.827 | 1 | 0.0060 | 0.0067 | 0.0094 | 0.0128 | 0.0182 | 0.0238 | 12% |
| K–O | 2.827 | 1 | 0.0065 | 0.0076 | 0.0111 | 0.0153 | 0.0220 | 0.0288 | 15% |
| K–O | 2.830 | 1 | 0.0057 | 0.0066 | 0.0095 | 0.0130 | 0.0185 | 0.0242 | 10% |
| K–O | 2.830 | 1 | 0.0062 | 0.0072 | 0.0104 | 0.0142 | 0.0204 | 0.0268 | 19% |
| K–O | 2.831 | 1 | 0.0066 | 0.0077 | 0.0112 | 0.0155 | 0.0223 | 0.0293 | 17% |
| K–O | 2.833 | 1 | 0.0062 | 0.0072 | 0.0103 | 0.0142 | 0.0203 | 0.0266 | 19% |
| K–O | 2.834 | 1 | 0.0064 | 0.0074 | 0.0108 | 0.0148 | 0.0212 | 0.0279 | 9% |
| K–O | 2.836 | 1 | 0.0063 | 0.0070 | 0.0099 | 0.0135 | 0.0193 | 0.0252 | 12% |
| K–O | 2.836 | 1 | 0.0063 | 0.0071 | 0.0100 | 0.0137 | 0.0195 | 0.0256 | 11% |
| K–O | 2.836 | 1 | 0.0064 | 0.0074 | 0.0106 | 0.0146 | 0.0209 | 0.0275 | 19% |
| K–O | 2.836 | 1 | 0.0060 | 0.0067 | 0.0094 | 0.0127 | 0.0181 | 0.0237 | 13% |
| K–O | 2.836 | 1 | 0.0064 | 0.0074 | 0.0106 | 0.0146 | 0.0210 | 0.0275 | 19% |
| K–O | 2.838 | 1 | 0.0060 | 0.0067 | 0.0093 | 0.0126 | 0.0180 | 0.0235 | 14% |
| K–O | 2.843 | 1 | 0.0063 | 0.0071 | 0.0100 | 0.0137 | 0.0196 | 0.0257 | 10% |
| K–O | 2.852 | 1 | 0.0065 | 0.0075 | 0.0109 | 0.0150 | 0.0215 | 0.0283 | 17% |
| K–O | 2.854 | 1 | 0.0063 | 0.0071 | 0.0100 | 0.0137 | 0.0196 | 0.0257 | 10% |
| K–O | 2.854 | 1 | 0.0065 | 0.0075 | 0.0110 | 0.0151 | 0.0217 | 0.0285 | 17% |
| K–O | 2.856 | 1 | 0.0059 | 0.0069 | 0.0100 | 0.0137 | 0.0197 | 0.0258 | 11% |
| K–O | 2.856 | 1 | 0.0063 | 0.0071 | 0.0100 | 0.0137 | 0.0196 | 0.0257 | 9% |
| K–O | 2.857 | 1 | 0.0058 | 0.0069 | 0.0100 | 0.0137 | 0.0196 | 0.0257 | 9% |
| K–O | 2.860 | 1 | 0.0063 | 0.0071 | 0.0101 | 0.0138 | 0.0198 | 0.0259 | 10% |
| K–O | 2.862 | 1 | 0.0057 | 0.0066 | 0.0095 | 0.0129 | 0.0185 | 0.0242 | 12% |
| K–O | 2.863 | 1 | 0.0057 | 0.0066 | 0.0094 | 0.0128 | 0.0183 | 0.0240 | 12% |
| K–O | 2.864 | 1 | 0.0063 | 0.0071 | 0.0101 | 0.0139 | 0.0198 | 0.0260 | 9% |
| K–O | 2.869 | 1 | 0.0063 | 0.0075 | 0.0110 | 0.0151 | 0.0218 | 0.0286 | 11% |
| K–O | 2.870 | 1 | 0.0060 | 0.0071 | 0.0103 | 0.0142 | 0.0203 | 0.0267 | 10% |
| K–O | 2.872 | 1 | 0.0064 | 0.0076 | 0.0112 | 0.0154 | 0.0222 | 0.0291 | 12% |
| K–O | 2.875 | 1 | 0.0059 | 0.0070 | 0.0102 | 0.0140 | 0.0201 | 0.0263 | 12% |
| K–O | 2.876 | 1 | 0.0063 | 0.0075 | 0.0110 | 0.0151 | 0.0218 | 0.0286 | 11% |
| K–O | 2.876 | 1 | 0.0061 | 0.0068 | 0.0095 | 0.0129 | 0.0184 | 0.0240 | 10% |
| K–O | 2.879 | 1 | 0.0060 | 0.0068 | 0.0094 | 0.0128 | 0.0183 | 0.0239 | 10% |
| K–O | 2.880 | 1 | 0.0059 | 0.0069 | 0.0101 | 0.0138 | 0.0198 | 0.0259 | 7% |
| K–O | 2.883 | 1 | 0.0064 | 0.0077 | 0.0113 | 0.0157 | 0.0226 | 0.0297 | 11% |
| K–O | 2.889 | 1 | 0.0062 | 0.0070 | 0.0099 | 0.0134 | 0.0192 | 0.0252 | 10% |
| K–O | 2.890 | 1 | 0.0061 | 0.0073 | 0.0108 | 0.0149 | 0.0213 | 0.0280 | 9% |
| K–O | 2.896 | 1 | 0.0059 | 0.0071 | 0.0103 | 0.0142 | 0.0204 | 0.0267 | 10% |
| K–O | 2.903 | 1 | 0.0062 | 0.0070 | 0.0099 | 0.0135 | 0.0194 | 0.0254 | 9% |
| K–O | 2.905 | 1 | 0.0061 | 0.0074 | 0.0109 | 0.0150 | 0.0215 | 0.0283 | 8% |
| K–O | 2.942 | 1 | 0.0062 | 0.0075 | 0.0113 | 0.0156 | 0.0225 | 0.0296 | 6% |
| K–O | 2.945 | 1 | 0.0062 | 0.0077 | 0.0115 | 0.0159 | 0.0230 | 0.0302 | 6% |
| K–O | 2.970 | 1 | 0.0064 | 0.0079 | 0.0119 | 0.0166 | 0.0239 | 0.0315 | 6% |
| K–O | 2.976 | 1 | 0.0064 | 0.0080 | 0.0121 | 0.0169 | 0.0244 | 0.0320 | 5% |
| K–O | 3.027 | 1 | 0.0060 | 0.0072 | 0.0107 | 0.0148 | 0.0212 | 0.0279 | 3% |
| K–O | 3.037 | 1 | 0.0060 | 0.0073 | 0.0107 | 0.0148 | 0.0213 | 0.0280 | 2% |
| K–O | 3.044 | 1 | 0.0059 | 0.0071 | 0.0104 | 0.0144 | 0.0207 | 0.0271 | 3% |
| K–O | 3.045 | 1 | 0.0059 | 0.0070 | 0.0103 | 0.0142 | 0.0203 | 0.0267 | 3% |
| Nb–O | 1.855 | 1 | 0.0019 | 0.0019 | 0.0021 | 0.0023 | 0.0029 | 0.0035 | 69% |
| Nb–O | 1.857 | 1 | 0.0019 | 0.0020 | 0.0021 | 0.0024 | 0.0029 | 0.0035 | 69% |
| Nb–O | 1.892 | 1 | 0.0023 | 0.0024 | 0.0028 | 0.0033 | 0.0043 | 0.0053 | 52% |
| Nb–O | 1.897 | 1 | 0.0022 | 0.0023 | 0.0026 | 0.0030 | 0.0038 | 0.0048 | 56% |
| Nb–O | 1.899 | 1 | 0.0024 | 0.0025 | 0.0029 | 0.0034 | 0.0045 | 0.0056 | 52% |
| Nb–O | 1.911 | 1 | 0.0025 | 0.0026 | 0.0031 | 0.0038 | 0.0051 | 0.0064 | 48% |
| Nb–O | 1.926 | 1 | 0.0024 | 0.0025 | 0.0029 | 0.0035 | 0.0046 | 0.0058 | 49% |
| Nb–O | 1.933 | 1 | 0.0024 | 0.0026 | 0.0030 | 0.0037 | 0.0049 | 0.0061 | 46% |
| Nb–O | 1.942 | 1 | 0.0025 | 0.0027 | 0.0032 | 0.0040 | 0.0053 | 0.0067 | 43% |
| Nb–O | 1.947 | 1 | 0.0029 | 0.0034 | 0.0045 | 0.0058 | 0.0080 | 0.0103 | 31% |
| Nb–O | 1.962 | 1 | 0.0025 | 0.0028 | 0.0034 | 0.0042 | 0.0056 | 0.0072 | 30% |
| Nb–O | 1.966 | 1 | 0.0026 | 0.0028 | 0.0034 | 0.0043 | 0.0058 | 0.0074 | 30% |
| Nb–O | 1.968 | 1 | 0.0026 | 0.0028 | 0.0035 | 0.0043 | 0.0058 | 0.0074 | 29% |
| Nb–O | 1.970 | 1 | 0.0026 | 0.0028 | 0.0034 | 0.0043 | 0.0058 | 0.0073 | 30% |
| Nb–O | 2.019 | 1 | 0.0035 | 0.0044 | 0.0063 | 0.0085 | 0.0120 | 0.0156 | 3% |
| Nb–O | 2.033 | 1 | 0.0030 | 0.0033 | 0.0040 | 0.0050 | 0.0068 | 0.0087 | 36% |
| Nb–O | 2.037 | 1 | 0.0030 | 0.0033 | 0.0040 | 0.0051 | 0.0069 | 0.0088 | 36% |
| Nb–O | 2.045 | 1 | 0.0031 | 0.0033 | 0.0040 | 0.0050 | 0.0067 | 0.0086 | 36% |
| Nb–O | 2.059 | 1 | 0.0030 | 0.0034 | 0.0044 | 0.0057 | 0.0078 | 0.0100 | 22% |
| Nb–O | 2.065 | 1 | 0.0032 | 0.0034 | 0.0041 | 0.0052 | 0.0070 | 0.0090 | 34% |
| Nb–O | 2.098 | 1 | 0.0030 | 0.0033 | 0.0043 | 0.0056 | 0.0076 | 0.0098 | 22% |
| Nb–O | 2.121 | 1 | 0.0030 | 0.0033 | 0.0042 | 0.0054 | 0.0074 | 0.0095 | 23% |
| Nb–O | 2.247 | 1 | 0.0037 | 0.0045 | 0.0066 | 0.0090 | 0.0128 | 0.0167 | −1% |
| Nb–O | 2.253 | 1 | 0.0038 | 0.0047 | 0.0069 | 0.0094 | 0.0135 | 0.0176 | −3% |
| Ru–O | 1.827 | 1 | 0.0020 | 0.0020 | 0.0022 | 0.0025 | 0.0031 | 0.0037 | 72% |
| Ru–O | 1.829 | 1 | 0.0020 | 0.0020 | 0.0021 | 0.0024 | 0.0029 | 0.0036 | 71% |
| Ru–O | 1.862 | 1 | 0.0020 | 0.0020 | 0.0022 | 0.0024 | 0.0029 | 0.0036 | 63% |
| Ru–O | 1.864 | 1 | 0.0020 | 0.0021 | 0.0022 | 0.0025 | 0.0030 | 0.0037 | 63% |
| Ru–O | 1.921 | 1 | 0.0024 | 0.0025 | 0.0028 | 0.0032 | 0.0042 | 0.0052 | 58% |
| Ru–O | 1.935 | 1 | 0.0024 | 0.0025 | 0.0028 | 0.0033 | 0.0043 | 0.0054 | 56% |
| Ru–O | 1.939 | 1 | 0.0025 | 0.0025 | 0.0027 | 0.0031 | 0.0040 | 0.0049 | 61% |
| Ru–O | 1.939 | 1 | 0.0024 | 0.0026 | 0.0029 | 0.0034 | 0.0044 | 0.0056 | 55% |
| Ru–O | 1.940 | 1 | 0.0025 | 0.0026 | 0.0029 | 0.0035 | 0.0045 | 0.0057 | 53% |
| Ru–O | 1.943 | 1 | 0.0025 | 0.0025 | 0.0028 | 0.0032 | 0.0041 | 0.0051 | 62% |
| Ru–O | 1.944 | 1 | 0.0025 | 0.0026 | 0.0028 | 0.0032 | 0.0041 | 0.0052 | 60% |
| Ru–O | 1.946 | 1 | 0.0025 | 0.0026 | 0.0028 | 0.0033 | 0.0042 | 0.0052 | 62% |
| Ru–O | 1.966 | 1 | 0.0027 | 0.0029 | 0.0037 | 0.0046 | 0.0062 | 0.0079 | 34% |
| Ru–O | 1.970 | 1 | 0.0026 | 0.0029 | 0.0036 | 0.0045 | 0.0060 | 0.0077 | 35% |
| Ru–O | 1.971 | 1 | 0.0026 | 0.0028 | 0.0035 | 0.0044 | 0.0059 | 0.0076 | 36% |
| Ru–O | 1.982 | 1 | 0.0026 | 0.0029 | 0.0036 | 0.0045 | 0.0060 | 0.0077 | 35% |
| Ru–O | 1.983 | 1 | 0.0025 | 0.0027 | 0.0032 | 0.0039 | 0.0051 | 0.0065 | 43% |
| Ru–O | 1.984 | 1 | 0.0025 | 0.0027 | 0.0033 | 0.0041 | 0.0055 | 0.0070 | 40% |
| Ru–O | 1.987 | 1 | 0.0025 | 0.0026 | 0.0031 | 0.0038 | 0.0050 | 0.0063 | 46% |
| Ru–O | 1.995 | 1 | 0.0026 | 0.0028 | 0.0035 | 0.0044 | 0.0059 | 0.0075 | 36% |
| Ru–O | 1.997 | 1 | 0.0027 | 0.0030 | 0.0037 | 0.0047 | 0.0063 | 0.0081 | 35% |
| Ru–O | 2.002 | 1 | 0.0025 | 0.0026 | 0.0031 | 0.0038 | 0.0050 | 0.0063 | 45% |
| Ru–O | 2.041 | 1 | 0.0024 | 0.0025 | 0.0029 | 0.0036 | 0.0047 | 0.0059 | 47% |
| Ru–O | 2.043 | 1 | 0.0024 | 0.0025 | 0.0029 | 0.0036 | 0.0047 | 0.0059 | 47% |
| Ta–O | 1.927 | 1 | 0.0024 | 0.0027 | 0.0034 | 0.0043 | 0.0058 | 0.0075 | 40% |
| Ta–O | 1.928 | 1 | 0.0023 | 0.0025 | 0.0031 | 0.0038 | 0.0051 | 0.0065 | 43% |
| Ta–O | 1.941 | 1 | 0.0024 | 0.0027 | 0.0033 | 0.0042 | 0.0056 | 0.0072 | 42% |
| Ta–O | 1.945 | 1 | 0.0023 | 0.0026 | 0.0032 | 0.0041 | 0.0055 | 0.0070 | 40% |
| Ta–O | 1.953 | 1 | 0.0024 | 0.0028 | 0.0035 | 0.0045 | 0.0061 | 0.0078 | 35% |
| Ta–O | 1.954 | 1 | 0.0025 | 0.0029 | 0.0038 | 0.0049 | 0.0067 | 0.0086 | 33% |
| Ta–O | 1.963 | 1 | 0.0022 | 0.0024 | 0.0030 | 0.0037 | 0.0049 | 0.0062 | 36% |
| Ta–O | 1.967 | 1 | 0.0022 | 0.0025 | 0.0030 | 0.0038 | 0.0051 | 0.0064 | 34% |
| Ta–O | 1.967 | 1 | 0.0023 | 0.0026 | 0.0032 | 0.0040 | 0.0054 | 0.0068 | 32% |
| Ta–O | 1.969 | 1 | 0.0027 | 0.0031 | 0.0042 | 0.0054 | 0.0075 | 0.0097 | 27% |
| Ta–O | 1.970 | 1 | 0.0023 | 0.0026 | 0.0032 | 0.0040 | 0.0054 | 0.0069 | 31% |
| Ta–O | 1.974 | 1 | 0.0022 | 0.0025 | 0.0031 | 0.0038 | 0.0051 | 0.0064 | 34% |
| Ta–O | 1.974 | 1 | 0.0023 | 0.0026 | 0.0032 | 0.0041 | 0.0055 | 0.0070 | 31% |
| Ta–O | 1.976 | 1 | 0.0024 | 0.0026 | 0.0033 | 0.0041 | 0.0056 | 0.0071 | 30% |
| Ta–O | 1.978 | 1 | 0.0023 | 0.0025 | 0.0031 | 0.0039 | 0.0052 | 0.0066 | 33% |
| Ta–O | 1.979 | 1 | 0.0028 | 0.0034 | 0.0047 | 0.0062 | 0.0087 | 0.0112 | 21% |
| Ta–O | 1.985 | 1 | 0.0031 | 0.0039 | 0.0055 | 0.0074 | 0.0105 | 0.0137 | 10% |
| Ta–O | 1.996 | 1 | 0.0029 | 0.0035 | 0.0048 | 0.0063 | 0.0089 | 0.0115 | 16% |
| Ta–O | 2.013 | 1 | 0.0029 | 0.0035 | 0.0049 | 0.0065 | 0.0091 | 0.0119 | 13% |
| Ta–O | 2.029 | 1 | 0.0027 | 0.0031 | 0.0041 | 0.0054 | 0.0074 | 0.0095 | 24% |
| Ta–O | 2.038 | 1 | 0.0026 | 0.0030 | 0.0040 | 0.0052 | 0.0071 | 0.0092 | 26% |
| Ta–O | 2.059 | 1 | 0.0028 | 0.0033 | 0.0044 | 0.0057 | 0.0079 | 0.0103 | 21% |
| Ta–O | 2.062 | 1 | 0.0027 | 0.0031 | 0.0041 | 0.0054 | 0.0074 | 0.0095 | 24% |
| Ta–O | 2.086 | 1 | 0.0028 | 0.0032 | 0.0042 | 0.0055 | 0.0076 | 0.0098 | 22% |
| K–K | 2.926 | 1 | 0.0041 | 0.0046 | 0.0066 | 0.0091 | 0.0130 | 0.0171 | 44% |
| K–K | 2.939 | 1 | 0.0042 | 0.0047 | 0.0068 | 0.0093 | 0.0135 | 0.0177 | 44% |
| K–K | 2.943 | 1 | 0.0042 | 0.0047 | 0.0068 | 0.0094 | 0.0135 | 0.0177 | 44% |
| K–Nb | 3.305 | 1 | 0.0029 | 0.0033 | 0.0048 | 0.0067 | 0.0096 | 0.0127 | 30% |
| K–Nb | 3.318 | 1 | 0.0029 | 0.0034 | 0.0049 | 0.0068 | 0.0098 | 0.0129 | 30% |
| K–Nb | 3.351 | 1 | 0.0032 | 0.0039 | 0.0060 | 0.0084 | 0.0123 | 0.0162 | 32% |
| K–Nb | 3.360 | 1 | 0.0030 | 0.0035 | 0.0052 | 0.0072 | 0.0105 | 0.0138 | 29% |
| K–Nb | 3.372 | 1 | 0.0033 | 0.0040 | 0.0062 | 0.0087 | 0.0127 | 0.0167 | 30% |
| K–Nb | 3.379 | 1 | 0.0031 | 0.0036 | 0.0054 | 0.0076 | 0.0109 | 0.0144 | 27% |
| K–Nb | 3.392 | 1 | 0.0032 | 0.0039 | 0.0059 | 0.0082 | 0.0120 | 0.0158 | 30% |
| K–Nb | 3.393 | 1 | 0.0033 | 0.0041 | 0.0063 | 0.0088 | 0.0128 | 0.0169 | 30% |
| K–Nb | 3.399 | 1 | 0.0030 | 0.0036 | 0.0054 | 0.0075 | 0.0108 | 0.0142 | 26% |
| K–Nb | 3.406 | 1 | 0.0033 | 0.0039 | 0.0060 | 0.0084 | 0.0122 | 0.0161 | 29% |
| K–Nb | 3.409 | 1 | 0.0033 | 0.0041 | 0.0063 | 0.0088 | 0.0129 | 0.0170 | 29% |
| K–Nb | 3.412 | 1 | 0.0032 | 0.0038 | 0.0058 | 0.0082 | 0.0119 | 0.0156 | 26% |
| K–Nb | 3.416 | 1 | 0.0031 | 0.0037 | 0.0056 | 0.0078 | 0.0112 | 0.0148 | 26% |
| K–Nb | 3.419 | 1 | 0.0032 | 0.0039 | 0.0059 | 0.0083 | 0.0121 | 0.0159 | 26% |
| K–Nb | 3.432 | 1 | 0.0033 | 0.0040 | 0.0062 | 0.0087 | 0.0127 | 0.0168 | 27% |
| K–Nb | 3.445 | 1 | 0.0031 | 0.0037 | 0.0056 | 0.0078 | 0.0113 | 0.0148 | 25% |
| K–Nb | 3.449 | 1 | 0.0031 | 0.0037 | 0.0055 | 0.0077 | 0.0111 | 0.0146 | 25% |
| K–Nb | 3.451 | 1 | 0.0032 | 0.0039 | 0.0059 | 0.0083 | 0.0120 | 0.0158 | 26% |
| K–Nb | 3.455 | 1 | 0.0034 | 0.0042 | 0.0066 | 0.0093 | 0.0135 | 0.0179 | 25% |
| K–Nb | 3.474 | 1 | 0.0032 | 0.0039 | 0.0060 | 0.0084 | 0.0122 | 0.0161 | 25% |
| K–Nb | 3.481 | 1 | 0.0032 | 0.0039 | 0.0059 | 0.0083 | 0.0120 | 0.0159 | 22% |
| K–Nb | 3.488 | 1 | 0.0033 | 0.0040 | 0.0062 | 0.0088 | 0.0127 | 0.0168 | 26% |
| K–Nb | 3.499 | 1 | 0.0032 | 0.0040 | 0.0061 | 0.0086 | 0.0125 | 0.0165 | 20% |
| K–Nb | 3.502 | 1 | 0.0033 | 0.0040 | 0.0062 | 0.0087 | 0.0127 | 0.0168 | 25% |
| K–Nb | 3.513 | 1 | 0.0032 | 0.0039 | 0.0059 | 0.0082 | 0.0120 | 0.0158 | 21% |
| K–Nb | 3.522 | 1 | 0.0035 | 0.0043 | 0.0067 | 0.0094 | 0.0137 | 0.0181 | 25% |
| K–Nb | 3.536 | 1 | 0.0035 | 0.0043 | 0.0068 | 0.0096 | 0.0139 | 0.0184 | 24% |
| K–Nb | 3.551 | 1 | 0.0033 | 0.0040 | 0.0061 | 0.0086 | 0.0125 | 0.0165 | 19% |
| K–Ru | 3.335 | 1 | 0.0029 | 0.0035 | 0.0052 | 0.0072 | 0.0104 | 0.0137 | 24% |
| K–Ru | 3.340 | 1 | 0.0030 | 0.0035 | 0.0052 | 0.0073 | 0.0105 | 0.0138 | 24% |
| K–Ru | 3.374 | 1 | 0.0034 | 0.0042 | 0.0067 | 0.0094 | 0.0137 | 0.0181 | 25% |
| K–Ru | 3.381 | 1 | 0.0036 | 0.0045 | 0.0072 | 0.0103 | 0.0150 | 0.0199 | 26% |
| K–Ru | 3.389 | 1 | 0.0031 | 0.0038 | 0.0058 | 0.0081 | 0.0117 | 0.0154 | 24% |
| K–Ru | 3.394 | 1 | 0.0035 | 0.0044 | 0.0069 | 0.0098 | 0.0144 | 0.0190 | 24% |
| K–Ru | 3.398 | 1 | 0.0031 | 0.0038 | 0.0058 | 0.0082 | 0.0119 | 0.0157 | 23% |
| K–Ru | 3.401 | 1 | 0.0036 | 0.0046 | 0.0073 | 0.0104 | 0.0152 | 0.0201 | 24% |
| K–Ru | 3.407 | 1 | 0.0031 | 0.0037 | 0.0055 | 0.0077 | 0.0112 | 0.0147 | 22% |
| K–Ru | 3.409 | 1 | 0.0034 | 0.0042 | 0.0065 | 0.0091 | 0.0133 | 0.0176 | 25% |
| K–Ru | 3.415 | 1 | 0.0031 | 0.0037 | 0.0056 | 0.0078 | 0.0113 | 0.0149 | 22% |
| K–Ru | 3.427 | 1 | 0.0034 | 0.0043 | 0.0067 | 0.0095 | 0.0138 | 0.0182 | 24% |
| K–Ru | 3.429 | 1 | 0.0036 | 0.0046 | 0.0074 | 0.0105 | 0.0154 | 0.0203 | 22% |
| K–Ru | 3.444 | 1 | 0.0036 | 0.0046 | 0.0073 | 0.0104 | 0.0153 | 0.0202 | 22% |
| K–Ru | 3.444 | 1 | 0.0031 | 0.0037 | 0.0056 | 0.0078 | 0.0114 | 0.0150 | 19% |
| K–Ru | 3.447 | 1 | 0.0036 | 0.0047 | 0.0075 | 0.0106 | 0.0156 | 0.0206 | 21% |
| K–Ru | 3.447 | 1 | 0.0037 | 0.0048 | 0.0078 | 0.0111 | 0.0163 | 0.0216 | 21% |
| K–Ru | 3.448 | 1 | 0.0031 | 0.0037 | 0.0056 | 0.0079 | 0.0115 | 0.0151 | 18% |
| K–Ru | 3.460 | 1 | 0.0038 | 0.0049 | 0.0080 | 0.0115 | 0.0168 | 0.0222 | 20% |
| K–Ru | 3.462 | 1 | 0.0036 | 0.0046 | 0.0074 | 0.0105 | 0.0154 | 0.0203 | 22% |
| K–Ru | 3.483 | 1 | 0.0037 | 0.0049 | 0.0080 | 0.0114 | 0.0167 | 0.0221 | 22% |
| K–Ru | 3.491 | 1 | 0.0037 | 0.0048 | 0.0077 | 0.0110 | 0.0161 | 0.0212 | 20% |
| K–Ru | 3.505 | 1 | 0.0038 | 0.0051 | 0.0082 | 0.0118 | 0.0173 | 0.0229 | 20% |
| K–Ru | 3.511 | 1 | 0.0037 | 0.0049 | 0.0079 | 0.0114 | 0.0166 | 0.0220 | 18% |

Where a shell is narrow, a measurement sees its thermal σ² and the static variance of its lengths added together. By kind, and split at any gap of over 0.2 Å, these are:

| Pair | Contacts in the primitive cell | Mean length (Å) | Static variance (Å²) | Thermal σ² at 20 K (Å²) | At 300 K | Range of lengths (Å) | Range of σ² at 300 K |
| --- | --- | --- | --- | --- | --- | --- | --- |
| K–O | 138 | 2.823 | 0.0035 | 0.0061 | 0.0133 | 2.698 to 3.045 | 0.0108 to 0.0169 |
| Nb–O | 24 | 1.996 | 0.0110 | 0.0027 | 0.0048 | 1.855 to 2.253 | 0.0023 to 0.0094 |
| Ru–O | 24 | 1.950 | 0.0032 | 0.0024 | 0.0036 | 1.827 to 2.043 | 0.0024 to 0.0047 |
| Ta–O | 24 | 1.985 | 0.0017 | 0.0025 | 0.0048 | 1.927 to 2.086 | 0.0037 to 0.0074 |
| K–K | 3 | 2.936 | 0.0001 | 0.0042 | 0.0093 | 2.926 to 2.943 | 0.0091 to 0.0094 |
| K–Nb | 28 | 3.433 | 0.0040 | 0.0032 | 0.0083 | 3.305 to 3.551 | 0.0067 to 0.0096 |
| K–Ru | 24 | 3.427 | 0.0021 | 0.0034 | 0.0096 | 3.335 to 3.511 | 0.0072 to 0.0118 |

#### Pair distribution

Every pair within 13.5 Å adds a Gaussian of variance σ² at its distance. With ρᵢⱼ(r) the pairs of two elements per Å and per atom, each counted from both of its atoms, ρ the atoms per Å³ and w an element's weight, G(r) = Σ wᵢ·wⱼ·ρᵢⱼ(r)/(⟨w⟩²·r) − 4πr·ρ. Here ρ = 1/12.632. For X-rays w is taken as the atomic number, and for neutrons it is the natural element's scattering length in pymatgen's table. At 300 K, in 1/Å²:

| r (Å) | X-rays | neutrons |
| --- | --- | --- |
| 1.20 | −1.19 | −1.19 |
| 1.30 | −1.29 | −1.29 |
| 1.40 | −1.39 | −1.39 |
| 1.50 | −1.49 | −1.49 |
| 1.60 | −1.59 | −1.59 |
| 1.70 | −1.67 | −1.67 |
| 1.80 | −0.83 | −0.57 |
| 1.90 | 2.94 | 3.60 |
| 2.00 | 3.76 | 4.19 |
| 2.10 | −0.15 | 0.02 |
| 2.20 | −1.83 | −1.75 |
| 2.30 | −2.18 | −2.13 |
| 2.40 | −2.34 | −2.27 |
| 2.50 | −2.36 | −2.10 |
| 2.60 | −1.94 | −0.90 |
| 2.70 | −0.53 | 3.90 |
| 2.80 | 0.64 | 8.21 |
| 2.90 | −0.34 | 4.07 |
| 3.00 | −1.09 | −0.53 |
| 3.10 | −2.13 | −2.21 |
| 3.20 | −2.39 | −2.70 |
| 3.30 | 0.79 | −2.01 |
| 3.40 | 5.19 | −0.84 |
| 3.50 | 3.66 | −1.18 |
| 3.60 | −0.93 | −2.43 |
| 3.70 | −2.92 | −2.92 |
| 3.80 | −2.07 | −2.04 |
| 3.90 | 5.90 | 0.94 |
| 4.00 | 6.93 | 0.97 |
| 4.10 | −1.88 | −1.79 |
| 4.20 | −2.52 | −1.90 |
| 4.30 | 0.14 | 0.63 |
| 4.40 | 3.37 | 3.45 |
| 4.50 | 2.78 | 2.65 |
| 4.60 | 0.11 | 0.57 |
| 4.70 | −1.01 | 1.30 |
| 4.80 | −0.57 | 4.60 |
| 4.90 | −1.20 | 5.07 |
| 5.00 | −2.89 | 1.35 |
| 5.10 | −4.00 | −2.28 |
| 5.20 | −4.51 | −4.23 |
| 5.30 | −4.83 | −4.90 |
| 5.40 | −2.90 | −4.00 |
| 5.50 | 1.90 | −1.32 |
| 5.60 | 5.57 | 1.12 |
| 5.70 | 2.84 | 0.33 |
| 5.80 | −0.29 | −0.39 |
| 5.90 | 1.47 | 1.95 |
| 6.00 | 1.75 | 2.27 |
| 6.10 | −0.36 | 1.29 |
| 6.20 | −1.94 | 1.99 |
| 6.30 | −1.55 | 2.14 |
| 6.40 | 1.72 | 0.79 |
| 6.50 | 5.34 | −0.56 |
| 6.60 | 4.97 | −1.68 |
| 6.70 | 1.78 | −2.26 |
| 6.80 | 1.01 | −1.91 |
| 6.90 | 0.84 | −1.81 |
| 7.00 | −1.38 | −2.01 |
| 7.10 | −1.41 | −0.86 |
| 7.20 | −1.41 | 0.34 |
| 7.30 | −1.41 | 2.91 |
| 7.40 | 0.01 | 6.47 |
| 7.50 | −0.39 | 5.37 |
| 7.60 | −2.28 | 0.20 |
| 7.70 | −4.50 | −4.24 |
| 7.80 | −5.14 | −5.76 |
| 7.90 | −2.88 | −4.80 |
| 8.00 | −2.82 | −3.28 |

#### Kinetic energies and isotopes

An atom's kinetic energy K is half of its share of every mode's energy, and its mean force constant is its mass times its mean square angular frequency. K exceeds the classical 3kT/2 by an amount that, when hot, goes as the force constant over the mass, so among one element's sites the stiffest draws the heavy isotopes most. Modes too soft to count elsewhere are given their classical energy here. For a nominal isotope one unit heavier than the element's mean mass m, whether or not it has one, ln β = (K/kT − 3/2)/(m + 1), to first order in the mass. For the first site below at 300 K that is (53.535/25.852 − 1.5)/(16.00 + 1) = 33.58×10⁻³. Between two phases at equilibrium the difference of their 1000 ln β is the vibrational part of the fractionation, per thousand. In the heaviest elements the nucleus's size matters more.

| Element | Atoms | Nearest neighbour (Å) | K at 20 K (meV) | K at 300 K | K at 600 K | Force constant (N/m) | 1000 ln β at 300 K | At 600 K |
| --- | --- | --- | --- | --- | --- | --- | --- | --- |
| O | 1 | 1.967 | 39.617 | 53.535 | 85.735 | 217 | 33.58 | 9.31 |
| O | 1 | 1.985 | 37.329 | 51.663 | 84.578 | 184 | 29.32 | 7.99 |
| O | 1 | 1.935 | 39.405 | 52.528 | 84.948 | 193 | 31.29 | 8.41 |
| O | 1 | 1.939 | 38.940 | 52.034 | 84.625 | 184 | 30.16 | 8.04 |
| O | 1 | 1.855 | 40.741 | 54.154 | 86.048 | 224 | 34.99 | 9.66 |
| O | 1 | 1.933 | 38.045 | 52.270 | 84.944 | 194 | 30.70 | 8.41 |
| O | 1 | 1.970 | 38.272 | 52.135 | 84.821 | 191 | 30.39 | 8.27 |
| O | 1 | 1.963 | 39.803 | 53.684 | 85.825 | 219 | 33.92 | 9.41 |
| O | 1 | 1.945 | 39.269 | 53.010 | 85.377 | 206 | 32.39 | 8.90 |
| O | 1 | 1.926 | 38.169 | 52.312 | 84.960 | 195 | 30.80 | 8.42 |
| O | 1 | 1.829 | 37.513 | 52.006 | 84.761 | 189 | 30.10 | 8.20 |
| O | 1 | 1.941 | 38.951 | 52.610 | 85.105 | 198 | 31.47 | 8.59 |
| O | 1 | 1.967 | 38.926 | 53.039 | 85.435 | 208 | 32.45 | 8.96 |
| O | 1 | 1.953 | 39.113 | 52.914 | 85.325 | 205 | 32.17 | 8.84 |
| O | 1 | 1.921 | 39.288 | 52.494 | 84.936 | 192 | 31.21 | 8.40 |
| O | 1 | 1.940 | 39.507 | 52.594 | 84.987 | 194 | 31.44 | 8.45 |
| O | 1 | 1.864 | 40.017 | 53.071 | 85.291 | 202 | 32.52 | 8.80 |
| O | 1 | 1.969 | 38.298 | 52.178 | 84.853 | 192 | 30.49 | 8.30 |
| O | 1 | 1.942 | 38.054 | 52.197 | 84.890 | 193 | 30.54 | 8.34 |
| O | 1 | 1.968 | 38.747 | 52.908 | 85.359 | 206 | 32.15 | 8.88 |
| O | 1 | 1.996 | 38.021 | 52.140 | 84.863 | 192 | 30.40 | 8.31 |
| O | 1 | 1.947 | 38.141 | 51.953 | 84.702 | 187 | 29.98 | 8.13 |
| O | 1 | 1.862 | 40.106 | 53.136 | 85.330 | 203 | 32.67 | 8.85 |
| O | 1 | 1.954 | 38.746 | 52.455 | 85.012 | 196 | 31.12 | 8.48 |
| O | 1 | 1.966 | 39.043 | 53.111 | 85.478 | 209 | 32.61 | 9.01 |
| O | 1 | 1.928 | 38.880 | 52.775 | 85.244 | 203 | 31.85 | 8.75 |
| O | 1 | 1.943 | 38.579 | 51.801 | 84.492 | 180 | 29.63 | 7.89 |
| O | 1 | 1.939 | 39.475 | 52.564 | 84.967 | 193 | 31.37 | 8.43 |
| O | 1 | 1.827 | 37.409 | 51.934 | 84.718 | 188 | 29.94 | 8.15 |
| O | 1 | 1.899 | 39.496 | 53.004 | 85.337 | 205 | 32.37 | 8.85 |
| O | 1 | 1.911 | 39.021 | 52.767 | 85.214 | 201 | 31.83 | 8.71 |
| O | 1 | 1.962 | 39.107 | 53.145 | 85.497 | 210 | 32.69 | 9.03 |
| O | 1 | 1.892 | 38.788 | 52.758 | 85.238 | 202 | 31.81 | 8.74 |
| O | 1 | 1.927 | 39.012 | 52.794 | 85.239 | 202 | 31.89 | 8.74 |
| O | 1 | 1.857 | 40.669 | 54.097 | 86.013 | 223 | 34.86 | 9.62 |
| O | 1 | 1.897 | 38.108 | 52.399 | 85.028 | 197 | 30.99 | 8.50 |
| K | 1 | 2.721 | 16.800 | 41.271 | 78.819 | 79 | 2.41 | 0.61 |
| K | 1 | 2.718 | 16.858 | 41.284 | 78.825 | 79 | 2.42 | 0.61 |
| K | 1 | 2.740 | 14.952 | 40.797 | 78.577 | 64 | 1.95 | 0.49 |
| K | 1 | 2.733 | 15.058 | 40.825 | 78.591 | 64 | 1.97 | 0.50 |
| K | 1 | 2.736 | 17.051 | 41.342 | 78.854 | 81 | 2.47 | 0.63 |
| K | 1 | 2.751 | 16.875 | 41.298 | 78.832 | 79 | 2.43 | 0.62 |
| K | 1 | 2.703 | 15.015 | 40.821 | 78.589 | 64 | 1.97 | 0.50 |
| K | 1 | 2.733 | 14.954 | 40.798 | 78.577 | 64 | 1.95 | 0.49 |
| K | 1 | 2.752 | 16.919 | 41.307 | 78.837 | 80 | 2.44 | 0.62 |
| K | 1 | 2.735 | 17.003 | 41.331 | 78.849 | 81 | 2.46 | 0.62 |
| K | 1 | 2.741 | 14.882 | 40.785 | 78.571 | 63 | 1.94 | 0.49 |
| K | 1 | 2.698 | 14.979 | 40.818 | 78.588 | 64 | 1.97 | 0.50 |
| Nb | 1 | 1.855 | 22.933 | 44.387 | 80.517 | 446 | 2.31 | 0.61 |
| Nb | 1 | 1.892 | 23.720 | 44.519 | 80.564 | 451 | 2.36 | 0.62 |
| Nb | 1 | 1.899 | 23.029 | 44.212 | 80.392 | 425 | 2.24 | 0.58 |
| Nb | 1 | 1.857 | 22.931 | 44.421 | 80.539 | 449 | 2.32 | 0.61 |
| Ru | 1 | 1.829 | 23.828 | 44.863 | 80.767 | 525 | 2.31 | 0.61 |
| Ru | 1 | 1.864 | 24.343 | 45.047 | 80.860 | 540 | 2.38 | 0.63 |
| Ru | 1 | 1.862 | 24.536 | 45.095 | 80.884 | 544 | 2.39 | 0.63 |
| Ru | 1 | 1.827 | 23.898 | 44.911 | 80.793 | 529 | 2.32 | 0.61 |
| Ta | 1 | 1.941 | 15.849 | 41.589 | 79.006 | 421 | 0.60 | 0.15 |
| Ta | 1 | 1.927 | 16.418 | 41.758 | 79.096 | 447 | 0.63 | 0.16 |
| Ta | 1 | 1.953 | 16.273 | 41.721 | 79.077 | 442 | 0.63 | 0.16 |
| Ta | 1 | 1.928 | 16.242 | 41.725 | 79.081 | 443 | 0.63 | 0.16 |

### Limits

As a test, six supercells were drawn from the harmonic phonons' own distribution of displacements, with zero-point motion. This is the rms force that the harmonic constants miss in them, as a share of the whole, at the first of 100, 300 and 600 K where it passes 40%. The test's supercell is smaller than the phonons', and has harmonic constants of its own. A large share need not shift an element's mean frequency much.

| T (K) | All atoms of ordering F2-68 | O | K | Nb | Ta | Ru |
| --- | --- | --- | --- | --- | --- | --- |
| 300 | 33% | 29% | 22% | 41% | 44% | 28% |
| 600 | 45% | 43% | 31% | 56% | 53% | 35% |

| T (K) | All atoms of ordering F2-1 | O | K | Nb | Ru | Ta |
| --- | --- | --- | --- | --- | --- | --- |
| 300 | 30% | 26% | 22% | 33% | 26% | 45% |

The motion is harmonic, so the peaks are symmetric. These values have no error bar of their own. The potential has no spins, so magnetic order, its heat capacity and its coupling to the lattice are left out. In ordering F2-68 45% of the rms force at 600 K isn't harmonic, so its values at that temperature and above are rough. For Ta in ordering F2-68 44% of the rms force isn't harmonic at 300 K, so that element's motion is rough from there. For Ta in ordering F2-1 45% of the rms force isn't harmonic at 300 K, so that element's motion is rough from there. No separate long-range electric term is added to the phonons, so the splitting of longitudinal from transverse optical modes is missing at Γ and rough near it. The list of K–K contacts stops at a gap after 2.943 Å. The next, at 3.881 Å, is still a close one, so the count doesn't give the coordination number.
